# Simulated properties of Na15TaVSbO15, polymorph S7

The nominal charges in Na15TaVSbO15 are Na +1, Ta +5, V +5, Sb +5 and O -2. A structure search gave the polymorphs and their orderings their names. “The learned potential” is the interatomic potential of that search. These logs supplement a report on the compound, whose other calculations supply the inputs that aren't derived here.

S7, an ordered state, as relaxed in r²SCAN+rVV10 with no U, in fractional coordinates:
Cm; a 14.331, b 9.749, c 6.408, α 90.0, β 102.0, γ 90.0
Na 4b 0.980 0.669 0.488
Na 4b 0.154 0.815 0.870
Na 2a 0.148 0.500 0.859
Na 4b 0.307 0.690 0.212
Na 2a 0.834 0.500 0.205
Na 2a 0.452 0.500 0.539
Na 4b 0.980 0.329 0.041
Na 4b 0.302 0.668 0.685
Na 4b 0.148 0.828 0.362
Ta 2a 0.792 0.500 0.689
V 2a 0.489 0.500 0.110
Sb 2a 0.144 0.500 0.353
O 4b 0.140 0.647 0.582
O 2a 0.001 0.500 0.274
O 4b 0.145 0.650 0.126
O 4b 0.820 0.642 0.913
O 2a 0.659 0.500 0.625
O 2a 0.287 0.500 0.421
O 2a 0.413 0.500 0.865
O 4b 0.972 0.142 0.257
O 4b 0.824 0.360 0.492
O 2a 0.605 0.500 0.081
Na has 4 to 6 O at 2.21–2.56 Å; Ta has 5 O at 1.86–1.98 Å; V has 4 O at 1.70–1.72 Å; Sb has 6 O at 2.00–2.06 Å.
By those neighbours, the Na polyhedra share corners and edges with one another and form a three-dimensional network; no two Ta share an anion; no two V share an anion; no two Sb share an anion. All the bonds between cations and anions together form a three-dimensional network.

A calculation below may use another cell or other axes, or relax the structure again.

## Thermal expansion and heat capacity of polymorph S7

The phonons here are calculated in the learned interatomic potential that was used for the structure search.

A harmonic crystal doesn't expand. A real one does because its frequencies change with strain, so that straining it can lower the phonons' free energy at the cost of some elastic energy. Two routes are taken. The first expands to first order about the static structure, which gives every direction. The second finds the least of the free energy over several volumes, which also gives the bulk modulus against temperature, but it keeps the static shape of the cell at each volume. Neither includes the change of frequency that the phonons' own amplitudes bring.

### Polymorph S7

The structure (Cm, 33 atoms) was taken from DFT and relaxed again in the learned potential, since phonons need a structure at rest in the forces that are used. Its volume went from 13.271 to 13.508 Å³ per atom, a change of 1.8%, and the furthest that an atom moved within the cell was 0.098 Å. The conventional cell is then a = 14.501, b = 9.786 and c = 6.423 Å, with α = 90.0°, β = 102.0° and γ = 90.0°.

The force constants come from moving each of the 33 atoms of the primitive cell by ±0.02 Å along three axes, in a supercell of 396 atoms whose shortest repeat is 19.3 Å. On a mesh of 10×8×8 wave vectors, which avoids Γ, the frequencies reach 26.19 THz and average 9.27 THz. The lowest is 0.28 THz, so none is imaginary.

The mesh's modes are spread as follows, per atom of the crystal. Each mode is divided among the elements by their shares of its kinetic energy.

| Frequency (THz) | All | O | Na | V | Sb | Ta |
| --- | --- | --- | --- | --- | --- | --- |
| 0.00 to 0.87 | 0.0032 | 0.0008 | 0.0012 | 0.0002 | 0.0004 | 0.0006 |
| 0.87 to 1.75 | 0.0262 | 0.0067 | 0.0091 | 0.0012 | 0.0032 | 0.0060 |
| 1.75 to 2.62 | 0.0830 | 0.0230 | 0.0248 | 0.0052 | 0.0082 | 0.0218 |
| 2.62 to 3.49 | 0.1526 | 0.0445 | 0.0611 | 0.0102 | 0.0119 | 0.0249 |
| 3.49 to 4.36 | 0.2047 | 0.0431 | 0.1353 | 0.0086 | 0.0098 | 0.0079 |
| 4.36 to 5.24 | 0.2558 | 0.0439 | 0.1903 | 0.0072 | 0.0105 | 0.0039 |
| 5.24 to 6.11 | 0.2560 | 0.0504 | 0.1898 | 0.0048 | 0.0083 | 0.0027 |
| 6.11 to 6.98 | 0.2468 | 0.0351 | 0.2028 | 0.0022 | 0.0047 | 0.0020 |
| 6.98 to 7.86 | 0.2521 | 0.0379 | 0.2075 | 0.0010 | 0.0035 | 0.0022 |
| 7.86 to 8.73 | 0.2325 | 0.0609 | 0.1620 | 0.0029 | 0.0038 | 0.0027 |
| 8.73 to 9.60 | 0.1891 | 0.0712 | 0.1092 | 0.0015 | 0.0063 | 0.0009 |
| 9.60 to 10.48 | 0.0620 | 0.0482 | 0.0123 | 0.0006 | 0.0006 | 0.0003 |
| 10.48 to 11.35 | 0.1765 | 0.1479 | 0.0207 | 0.0037 | 0.0011 | 0.0030 |
| 11.35 to 12.22 | 0.1606 | 0.1331 | 0.0145 | 0.0070 | 0.0028 | 0.0031 |
| 12.22 to 13.09 | 0.0776 | 0.0672 | 0.0037 | 0.0031 | 0.0032 | 0.0004 |
| 13.09 to 13.97 | 0.1160 | 0.1034 | 0.0078 | 0.0006 | 0.0039 | 0.0003 |
| 13.97 to 14.84 | 0.1061 | 0.0981 | 0.0054 | 0.0002 | 0.0023 | 0.0002 |
| 14.84 to 15.71 | 0.0677 | 0.0628 | 0.0023 | 0.0001 | 0.0020 | 0.0006 |
| 15.71 to 16.59 | 0.0511 | 0.0474 | 0.0008 | 0.0001 | 0.0008 | 0.0020 |
| 16.59 to 17.46 | 0.0401 | 0.0363 | 0.0007 | 0.0003 | 0.0016 | 0.0012 |
| 17.46 to 18.33 | 0.0499 | 0.0459 | 0.0010 | 0.0002 | 0.0018 | 0.0010 |
| 18.33 to 19.20 | 0.0086 | 0.0081 | 0.0002 | 0.0000 | 0.0001 | 0.0001 |
| 19.20 to 20.08 | 0.0184 | 0.0167 | 0.0002 | 0.0001 | 0.0000 | 0.0014 |
| 20.08 to 20.95 | 0.0119 | 0.0109 | 0.0002 | 0.0000 | 0.0000 | 0.0008 |
| 22.70 to 23.57 | 0.0303 | 0.0292 | 0.0002 | 0.0001 | 0.0000 | 0.0009 |
| 24.44 to 25.32 | 0.0607 | 0.0469 | 0.0002 | 0.0135 | 0.0000 | 0.0000 |
| 25.32 to 26.19 | 0.0605 | 0.0440 | 0.0002 | 0.0162 | 0.0000 | 0.0000 |

#### Heat capacity and entropy

With x = hν/kT, a mode adds k·x²eˣ/(eˣ − 1)² to the heat capacity, k[x/(eˣ − 1) − ln(1 − e⁻ˣ)] to the entropy, and hν/2 + kT ln(1 − e⁻ˣ) to the free energy. These are averaged over the mesh, and given per atom. The mean square frequency is 115.49 THz², which corresponds to a Debye temperature of (h/k)·√(5⟨ν²⟩/3) = 666 K.

| T (K) | Free energy (meV) | Energy (meV) | Entropy (k) | Cv (k) | Cv (J/(g K)) |
| --- | --- | --- | --- | --- | --- |
| 0 | 57.52 | 57.52 | 0.0000 | 0.0000 | 0.0000 |
| 30 | 57.50 | 57.59 | 0.0358 | 0.1052 | 0.0308 |
| 40 | 57.45 | 57.73 | 0.0807 | 0.2173 | 0.0635 |
| 50 | 57.36 | 57.98 | 0.1437 | 0.3559 | 0.1040 |
| 75 | 56.83 | 59.15 | 0.3603 | 0.7412 | 0.2167 |
| 100 | 55.77 | 61.15 | 0.6244 | 1.1042 | 0.3228 |
| 125 | 54.12 | 63.87 | 0.9050 | 1.4125 | 0.4130 |
| 150 | 51.87 | 67.20 | 1.1857 | 1.6651 | 0.4868 |
| 200 | 45.60 | 75.23 | 1.7192 | 2.0361 | 0.5953 |
| 250 | 37.13 | 84.56 | 2.2018 | 2.2823 | 0.6673 |
| 300 | 26.70 | 94.78 | 2.6337 | 2.4502 | 0.7164 |
| 350 | 14.50 | 105.61 | 3.0208 | 2.5682 | 0.7509 |
| 400 | 0.72 | 116.87 | 3.3696 | 2.6535 | 0.7758 |
| 450 | −14.49 | 128.44 | 3.6859 | 2.7167 | 0.7943 |
| 500 | −31.00 | 140.26 | 3.9748 | 2.7645 | 0.8083 |
| 600 | −67.51 | 164.39 | 4.4851 | 2.8307 | 0.8276 |
| 700 | −108.10 | 188.97 | 4.9249 | 2.8728 | 0.8399 |
| 800 | −152.24 | 213.86 | 5.3104 | 2.9012 | 0.8482 |
| 900 | −199.50 | 238.95 | 5.6534 | 2.9211 | 0.8540 |
| 1000 | −249.57 | 264.19 | 5.9619 | 2.9356 | 0.8583 |

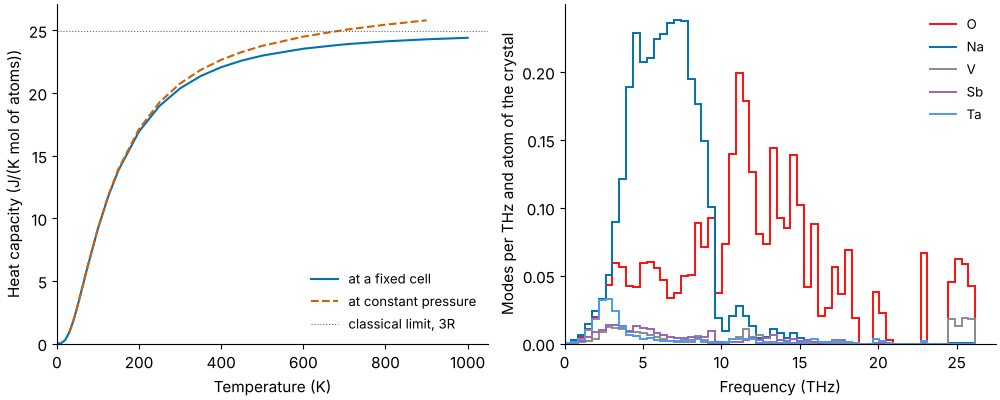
The lattice's heat capacity in S7 (left), and the density of the phonons from which it comes, divided among the elements by their shares of each mode's kinetic energy (right). The curve at constant pressure ends before the strain from warming passes 1.7% in the mean or 3% in one direction.

#### Stiffness

The cell was strained by ±0.6% in each of the six Voigt directions, with shears as engineering strains, and its atoms were relaxed each time. x, y and z are the Cartesian axes in which the conventional cell's unit vectors are a = (1.000, 0.000, 0.000), b = (0.000, 1.000, 0.000), c = (−0.208, 0.000, 0.978). Stresses are in GPa, and positive in tension.

| Strain | xx | yy | zz | yz | xz | xy | Energy (meV/atom) | Largest shift (Å) |
| --- | --- | --- | --- | --- | --- | --- | --- | --- |
| +xx | 0.357 | 0.219 | 0.230 | 0.000 | −0.008 | 0.000 | 0.090 | 0.035 |
| −xx | −0.373 | −0.224 | −0.233 | 0.000 | 0.007 | 0.000 | 0.094 | 0.039 |
| +yy | 0.218 | 0.728 | 0.132 | 0.000 | 0.016 | 0.000 | 0.186 | 0.008 |
| −yy | −0.224 | −0.755 | −0.145 | 0.000 | −0.015 | 0.000 | 0.191 | 0.008 |
| +zz | 0.225 | 0.131 | 0.680 | 0.000 | −0.036 | 0.000 | 0.173 | 0.020 |
| −zz | −0.238 | −0.146 | −0.700 | 0.000 | 0.043 | 0.000 | 0.176 | 0.022 |
| +yz | −0.002 | −0.005 | −0.004 | 0.194 | 0.000 | 0.014 | 0.050 | 0.008 |
| −yz | −0.001 | −0.005 | −0.004 | −0.194 | 0.000 | −0.014 | 0.050 | 0.008 |
| +xz | −0.008 | 0.015 | −0.038 | 0.000 | 0.182 | 0.000 | 0.047 | 0.009 |
| −xz | 0.007 | −0.018 | 0.041 | 0.000 | −0.185 | 0.000 | 0.048 | 0.009 |
| +xy | −0.001 | 0.001 | −0.001 | 0.014 | 0.001 | 0.212 | 0.054 | 0.006 |
| −xy | −0.001 | 0.001 | −0.001 | −0.014 | 0.001 | −0.212 | 0.054 | 0.006 |

Each column of the stiffness is the difference between two such stresses over 0.012. So C₁₁ = (0.357 − (−0.373))/0.012 = 60.8 GPa. Making the matrix symmetric and giving it the relaxed structure's symmetry changes no entry by more than 0.1 GPa.

| C (GPa) | xx | yy | zz | yz | xz | xy |
| --- | --- | --- | --- | --- | --- | --- |
| xx | 60.8 | 36.9 | 38.6 | 0.0 | −1.2 | 0.0 |
| yy | 36.9 | 123.5 | 23.1 | 0.0 | 2.7 | 0.0 |
| zz | 38.6 | 23.1 | 115.0 | 0.0 | −6.6 | 0.0 |
| yz | 0.0 | 0.0 | 0.0 | 32.3 | 0.0 | 2.4 |
| xz | −1.2 | 2.7 | −6.6 | 0.0 | 30.6 | 0.0 |
| xy | 0.0 | 0.0 | 0.0 | 2.4 | 0.0 | 35.3 |

Its least eigenvalue is 29.8 GPa, so it resists every strain. Its inverse is the compliance S, and one over the sum of S's upper left nine entries is the static bulk modulus under even pressure, 51.3 GPa.

#### Grüneisen parameters

The force constants were calculated again in each of the twelve strained cells. A mode with eigenvector e and angular frequency ω then has γᵢ = −⟨e|∂D/∂εᵢ|e⟩/(2ω²) = −∂ln ω/∂εᵢ, where D is the dynamical matrix, and its volume parameter is the mean of γ along x, y and z. The optical modes at Γ are these. Each tensor is given the relaxed structure's symmetry, since a supercell can have less. Modes within 0.005 THz share their mean. No separate long-range electric term is added to the phonons, so the splitting of longitudinal from transverse optical modes is missing at Γ and rough near it.

| Mode | THz | Mostly | γ xx | γ yy | γ zz | γ volume |
| --- | --- | --- | --- | --- | --- | --- |
| 4 | 2.30 | O 38% | 0.26 | 2.10 | −2.29 | 0.02 |
| 5 | 2.56 | O 40% | 1.05 | 1.73 | −1.46 | 0.44 |
| 6 | 2.95 | Na 53% | 6.81 | −0.31 | 0.43 | 2.31 |
| 7 | 3.08 | Na 42% | −2.73 | 1.40 | 0.66 | −0.22 |
| 8 | 3.33 | Na 54% | 0.87 | 1.31 | −0.30 | 0.63 |
| 9 | 3.40 | O 36% | 0.88 | 1.85 | 1.33 | 1.35 |
| 10 | 3.56 | Na 48% | 1.89 | 1.04 | 0.91 | 1.28 |
| 11 | 3.79 | Na 82% | 0.69 | 1.98 | 0.09 | 0.92 |
| 12 | 3.82 | Na 76% | 1.99 | 2.58 | 2.25 | 2.28 |
| 13 | 3.98 | Na 60% | −0.70 | 2.17 | 0.28 | 0.58 |
| 14 | 4.05 | Na 88% | 1.83 | 3.12 | 2.46 | 2.47 |
| 15 | 4.21 | Na 60% | 1.33 | 0.18 | 0.67 | 0.73 |
| 16 | 4.34 | Na 80% | 1.46 | 2.74 | 1.72 | 1.97 |
| 17 | 4.37 | Na 76% | 0.96 | 1.55 | −0.12 | 0.79 |
| 18 | 4.41 | Na 85% | 0.71 | 2.41 | 1.60 | 1.57 |
| 19 | 4.51 | Na 67% | 2.49 | 0.96 | 1.21 | 1.55 |
| 20 | 4.61 | Na 65% | −0.87 | 1.30 | 0.15 | 0.19 |
| 21 | 4.71 | Na 68% | 1.75 | 1.81 | 1.18 | 1.58 |
| 22 | 4.86 | Na 80% | 0.58 | 1.15 | 0.81 | 0.85 |
| 23 | 4.97 | Na 58% | 3.06 | 1.98 | 0.69 | 1.91 |
| 24 | 5.08 | Na 66% | 3.42 | 1.63 | 0.99 | 2.01 |
| 25 | 5.27 | Na 60% | 0.27 | 1.97 | 0.70 | 0.98 |
| 26 | 5.36 | Na 87% | 1.03 | 1.59 | 2.43 | 1.69 |
| 27 | 5.41 | Na 67% | 1.53 | 1.04 | 1.09 | 1.22 |
| 28 | 5.61 | Na 89% | 0.69 | 2.09 | 1.28 | 1.35 |
| 29 | 5.63 | Na 83% | 0.77 | 1.28 | 1.36 | 1.14 |
| 30 | 5.87 | Na 78% | 1.88 | 1.47 | 1.58 | 1.64 |
| 31 | 5.96 | Na 70% | 2.09 | 1.90 | 2.05 | 2.01 |
| 32 | 6.02 | Na 79% | 1.85 | 1.93 | 1.10 | 1.63 |
| 33 | 6.14 | Na 69% | 1.92 | 2.45 | 1.08 | 1.82 |
| 34 | 6.18 | Na 59% | 2.26 | 1.34 | 0.84 | 1.48 |
| 35 | 6.27 | Na 89% | 1.35 | 1.41 | 1.74 | 1.50 |
| 36 | 6.41 | Na 95% | 1.42 | 2.07 | 1.79 | 1.76 |
| 37 | 6.58 | Na 90% | 1.14 | 1.65 | 0.89 | 1.23 |
| 38 | 6.58 | Na 82% | 1.14 | 1.65 | 0.89 | 1.23 |
| 39 | 6.81 | Na 81% | 1.63 | 1.49 | 1.47 | 1.53 |
| 40 | 6.93 | Na 88% | 1.69 | 1.69 | 1.04 | 1.47 |
| 41 | 6.99 | Na 79% | 1.14 | 1.35 | 1.01 | 1.17 |
| 42 | 7.24 | Na 85% | 0.86 | 1.14 | 0.69 | 0.90 |
| 43 | 7.31 | Na 84% | 1.24 | 1.08 | 1.02 | 1.11 |
| 44 | 7.42 | Na 72% | 1.55 | 1.80 | 1.45 | 1.60 |
| 45 | 7.58 | Na 79% | 1.03 | 1.48 | 1.51 | 1.34 |
| 46 | 7.59 | Na 88% | 1.16 | 1.20 | 1.03 | 1.13 |
| 47 | 7.67 | Na 84% | 1.29 | 1.64 | 0.99 | 1.31 |
| 48 | 7.79 | Na 76% | 1.40 | 1.13 | 1.38 | 1.31 |
| 49 | 7.87 | Na 88% | 1.29 | 1.94 | 1.22 | 1.48 |
| 50 | 8.11 | Na 65% | 1.03 | 2.24 | 1.89 | 1.72 |
| 51 | 8.18 | Na 83% | 0.93 | 2.11 | 1.02 | 1.35 |
| 52 | 8.20 | Na 85% | 1.61 | 1.12 | 0.68 | 1.14 |
| 53 | 8.32 | Na 50% | 1.31 | 1.85 | 1.07 | 1.41 |
| 54 | 8.38 | O 46% | 0.53 | 2.78 | 0.98 | 1.43 |
| 55 | 8.47 | Na 81% | 1.10 | 1.33 | 1.57 | 1.33 |
| 56 | 8.61 | Na 71% | 1.48 | 1.25 | 1.05 | 1.26 |
| 57 | 8.64 | Na 54% | 2.00 | 1.54 | 1.29 | 1.61 |
| 58 | 8.69 | Na 88% | 0.97 | 0.70 | 3.11 | 1.59 |
| 59 | 8.87 | O 67% | 1.61 | 1.62 | 1.26 | 1.49 |
| 60 | 9.07 | Na 79% | 0.92 | 1.33 | 2.83 | 1.69 |
| 61 | 9.21 | Na 77% | 1.02 | 1.17 | 0.79 | 0.99 |
| 62 | 9.38 | O 72% | 0.80 | 2.09 | 2.02 | 1.63 |
| 63 | 9.57 | Na 55% | 1.52 | 1.04 | 1.08 | 1.21 |
| 64 | 9.59 | O 71% | 2.15 | 1.22 | 0.62 | 1.33 |
| 65 | 10.27 | O 89% | 1.31 | 0.48 | 0.75 | 0.85 |
| 66 | 10.47 | O 82% | 0.96 | 0.58 | 0.43 | 0.66 |
| 67 | 10.82 | O 87% | 1.12 | 0.82 | 0.85 | 0.93 |
| 68 | 10.86 | O 86% | 0.97 | 0.64 | 0.54 | 0.72 |
| 69 | 10.95 | O 85% | 1.26 | 0.95 | 1.10 | 1.10 |
| 70 | 11.12 | O 83% | 0.41 | 0.63 | 0.54 | 0.52 |
| 71 | 11.38 | O 78% | 0.62 | 1.51 | 1.35 | 1.16 |
| 72 | 11.47 | O 82% | 0.83 | 1.08 | 1.26 | 1.05 |
| 73 | 11.47 | O 78% | 0.83 | 1.08 | 1.26 | 1.05 |
| 74 | 11.61 | O 84% | 0.73 | 0.77 | 1.39 | 0.96 |
| 75 | 11.85 | O 81% | 0.75 | 0.87 | 0.76 | 0.79 |
| 76 | 12.02 | O 84% | 0.60 | 1.06 | 1.86 | 1.17 |
| 77 | 12.23 | O 80% | 0.40 | 1.28 | 0.47 | 0.72 |
| 78 | 12.36 | O 80% | 0.56 | 0.87 | 0.24 | 0.56 |
| 79 | 12.64 | O 96% | 0.48 | 1.27 | 1.32 | 1.02 |
| 80 | 13.40 | O 90% | 0.72 | 0.93 | 0.46 | 0.70 |
| 81 | 13.44 | O 87% | 0.71 | 0.66 | 0.61 | 0.66 |
| 82 | 13.68 | O 89% | 0.63 | 0.72 | 1.19 | 0.84 |
| 83 | 13.78 | O 94% | 0.44 | 1.09 | 1.14 | 0.89 |
| 84 | 14.13 | O 96% | 0.35 | 0.86 | 0.90 | 0.70 |
| 85 | 14.67 | O 97% | 0.55 | 1.24 | 0.79 | 0.86 |
| 86 | 14.79 | O 82% | 0.59 | 0.56 | 0.76 | 0.64 |
| 87 | 14.97 | O 97% | 0.37 | 0.83 | 0.97 | 0.73 |
| 88 | 15.21 | O 95% | 0.41 | 0.91 | 1.39 | 0.91 |
| 89 | 15.61 | O 92% | 0.49 | 1.09 | 0.47 | 0.68 |
| 90 | 15.87 | O 98% | 0.53 | 1.00 | 0.74 | 0.75 |
| 91 | 17.17 | O 88% | 0.52 | 0.59 | 0.94 | 0.68 |
| 92 | 17.30 | O 88% | 0.25 | 0.39 | 0.60 | 0.41 |
| 93 | 18.26 | O 98% | 0.23 | 0.56 | 0.74 | 0.51 |
| 94 | 19.98 | O 91% | 0.18 | 0.48 | 0.50 | 0.39 |
| 95 | 22.95 | O 97% | −0.14 | 0.18 | 0.31 | 0.12 |
| 96 | 24.77 | O 67% | 0.25 | 0.86 | 0.54 | 0.55 |
| 97 | 24.81 | O 76% | 0.18 | 0.99 | 0.43 | 0.53 |
| 98 | 25.34 | O 87% | 0.21 | 0.23 | 0.61 | 0.35 |
| 99 | 25.65 | O 68% | 0.34 | 0.12 | 0.33 | 0.26 |

Over the whole mesh, with the branches numbered by frequency at each wave vector:

| Branch | Range (THz) | Mean γ | Its standard deviation | Heat capacity at 300 K (k) | Mostly |
| --- | --- | --- | --- | --- | --- |
| 1 | 0.28 to 2.30 | 0.49 | 0.46 | 0.994 | Na 34% |
| 2 | 0.33 to 2.52 | 1.16 | 0.71 | 0.992 | Na 32% |
| 3 | 0.55 to 2.72 | 1.02 | 0.53 | 0.989 | Ta 32% |
| 4 | 2.13 to 2.93 | 0.72 | 0.44 | 0.986 | O 31% |
| 5 | 2.27 to 3.06 | 0.93 | 0.36 | 0.984 | Na 33% |
| 6 | 2.53 to 3.22 | 0.91 | 0.33 | 0.981 | Na 39% |
| 7 | 2.81 to 3.34 | 0.93 | 0.30 | 0.980 | Na 39% |
| 8 | 3.09 to 3.49 | 1.00 | 0.31 | 0.977 | Na 46% |
| 9 | 3.24 to 3.61 | 1.12 | 0.33 | 0.975 | Na 49% |
| 10 | 3.46 to 3.77 | 1.36 | 0.39 | 0.973 | Na 50% |
| 11 | 3.68 to 3.89 | 1.36 | 0.43 | 0.970 | Na 62% |
| 12 | 3.73 to 4.11 | 1.15 | 0.55 | 0.968 | Na 65% |
| 13 | 3.86 to 4.21 | 1.18 | 0.44 | 0.966 | Na 70% |
| 14 | 3.95 to 4.31 | 1.53 | 0.50 | 0.964 | Na 74% |
| 15 | 4.10 to 4.40 | 1.54 | 0.46 | 0.962 | Na 76% |
| 16 | 4.19 to 4.53 | 1.27 | 0.37 | 0.960 | Na 77% |
| 17 | 4.28 to 4.58 | 1.33 | 0.34 | 0.959 | Na 77% |
| 18 | 4.42 to 4.67 | 1.16 | 0.53 | 0.957 | Na 78% |
| 19 | 4.48 to 4.83 | 1.36 | 0.30 | 0.955 | Na 77% |
| 20 | 4.59 to 4.96 | 1.32 | 0.31 | 0.952 | Na 75% |
| 21 | 4.72 to 5.05 | 1.33 | 0.30 | 0.950 | Na 73% |
| 22 | 4.79 to 5.14 | 1.34 | 0.30 | 0.949 | Na 73% |
| 23 | 4.98 to 5.23 | 1.50 | 0.20 | 0.946 | Na 72% |
| 24 | 5.07 to 5.34 | 1.54 | 0.20 | 0.944 | Na 69% |
| 25 | 5.14 to 5.43 | 1.43 | 0.20 | 0.942 | Na 70% |
| 26 | 5.21 to 5.59 | 1.31 | 0.19 | 0.940 | Na 71% |
| 27 | 5.40 to 5.65 | 1.36 | 0.18 | 0.938 | Na 72% |
| 28 | 5.45 to 5.74 | 1.41 | 0.18 | 0.935 | Na 74% |
| 29 | 5.54 to 5.81 | 1.40 | 0.18 | 0.933 | Na 74% |
| 30 | 5.68 to 5.93 | 1.39 | 0.15 | 0.931 | Na 75% |
| 31 | 5.80 to 6.01 | 1.41 | 0.18 | 0.929 | Na 76% |
| 32 | 5.91 to 6.15 | 1.42 | 0.14 | 0.926 | Na 77% |
| 33 | 6.02 to 6.21 | 1.50 | 0.14 | 0.924 | Na 79% |
| 34 | 6.13 to 6.28 | 1.57 | 0.15 | 0.922 | Na 81% |
| 35 | 6.23 to 6.43 | 1.55 | 0.19 | 0.919 | Na 79% |
| 36 | 6.34 to 6.60 | 1.51 | 0.19 | 0.917 | Na 80% |
| 37 | 6.43 to 6.69 | 1.40 | 0.13 | 0.913 | Na 82% |
| 38 | 6.57 to 6.81 | 1.37 | 0.13 | 0.911 | Na 84% |
| 39 | 6.64 to 6.84 | 1.32 | 0.13 | 0.908 | Na 85% |
| 40 | 6.75 to 7.03 | 1.31 | 0.11 | 0.905 | Na 85% |
| 41 | 6.83 to 7.16 | 1.35 | 0.10 | 0.902 | Na 84% |
| 42 | 6.94 to 7.25 | 1.30 | 0.13 | 0.899 | Na 85% |
| 43 | 7.07 to 7.33 | 1.30 | 0.13 | 0.897 | Na 84% |
| 44 | 7.16 to 7.40 | 1.25 | 0.12 | 0.894 | Na 85% |
| 45 | 7.30 to 7.56 | 1.30 | 0.11 | 0.890 | Na 83% |
| 46 | 7.37 to 7.69 | 1.34 | 0.10 | 0.887 | Na 84% |
| 47 | 7.49 to 7.76 | 1.33 | 0.10 | 0.885 | Na 80% |
| 48 | 7.54 to 7.89 | 1.35 | 0.09 | 0.882 | Na 77% |
| 49 | 7.66 to 8.00 | 1.31 | 0.11 | 0.879 | Na 80% |
| 50 | 7.74 to 8.14 | 1.26 | 0.11 | 0.876 | Na 81% |
| 51 | 7.81 to 8.21 | 1.30 | 0.12 | 0.873 | Na 80% |
| 52 | 7.92 to 8.27 | 1.46 | 0.10 | 0.870 | Na 69% |
| 53 | 8.01 to 8.39 | 1.47 | 0.09 | 0.866 | Na 67% |
| 54 | 8.31 to 8.47 | 1.49 | 0.08 | 0.862 | Na 60% |
| 55 | 8.39 to 8.62 | 1.43 | 0.10 | 0.859 | Na 61% |
| 56 | 8.45 to 8.70 | 1.45 | 0.10 | 0.856 | Na 68% |
| 57 | 8.60 to 8.83 | 1.50 | 0.13 | 0.852 | Na 65% |
| 58 | 8.70 to 8.97 | 1.47 | 0.10 | 0.849 | Na 67% |
| 59 | 8.82 to 9.07 | 1.44 | 0.10 | 0.845 | Na 71% |
| 60 | 8.95 to 9.27 | 1.35 | 0.13 | 0.840 | Na 60% |
| 61 | 9.19 to 9.38 | 1.24 | 0.14 | 0.834 | Na 57% |
| 62 | 9.34 to 9.54 | 1.40 | 0.16 | 0.829 | O 52% |
| 63 | 9.50 to 9.70 | 1.37 | 0.14 | 0.825 | O 51% |
| 64 | 9.60 to 10.28 | 1.35 | 0.30 | 0.813 | O 74% |
| 65 | 10.19 to 10.52 | 1.06 | 0.36 | 0.800 | O 85% |
| 66 | 10.47 to 10.68 | 0.84 | 0.26 | 0.792 | O 82% |
| 67 | 10.78 to 10.89 | 0.82 | 0.08 | 0.783 | O 86% |
| 68 | 10.85 to 11.02 | 0.94 | 0.12 | 0.779 | O 85% |
| 69 | 10.93 to 11.14 | 0.95 | 0.13 | 0.777 | O 85% |
| 70 | 11.10 to 11.30 | 0.83 | 0.15 | 0.771 | O 84% |
| 71 | 11.20 to 11.49 | 0.92 | 0.13 | 0.766 | O 82% |
| 72 | 11.37 to 11.61 | 0.83 | 0.16 | 0.759 | O 83% |
| 73 | 11.51 to 11.74 | 0.92 | 0.13 | 0.755 | O 83% |
| 74 | 11.60 to 11.88 | 0.88 | 0.16 | 0.751 | O 82% |
| 75 | 11.84 to 12.05 | 0.87 | 0.08 | 0.744 | O 83% |
| 76 | 11.98 to 12.30 | 0.85 | 0.11 | 0.738 | O 84% |
| 77 | 12.20 to 12.53 | 0.64 | 0.07 | 0.727 | O 85% |
| 78 | 12.37 to 13.17 | 0.83 | 0.10 | 0.712 | O 88% |
| 79 | 12.62 to 13.27 | 0.79 | 0.09 | 0.706 | O 87% |
| 80 | 13.23 to 13.45 | 0.79 | 0.07 | 0.693 | O 90% |
| 81 | 13.40 to 13.59 | 0.84 | 0.07 | 0.688 | O 89% |
| 82 | 13.60 to 13.81 | 0.83 | 0.08 | 0.679 | O 89% |
| 83 | 13.78 to 14.30 | 0.80 | 0.04 | 0.668 | O 92% |
| 84 | 14.11 to 14.53 | 0.72 | 0.02 | 0.657 | O 93% |
| 85 | 14.48 to 14.68 | 0.78 | 0.05 | 0.647 | O 94% |
| 86 | 14.56 to 14.95 | 0.72 | 0.05 | 0.641 | O 89% |
| 87 | 14.93 to 15.24 | 0.78 | 0.04 | 0.629 | O 95% |
| 88 | 15.15 to 15.78 | 0.85 | 0.03 | 0.620 | O 91% |
| 89 | 15.62 to 16.14 | 0.74 | 0.02 | 0.599 | O 93% |
| 90 | 15.85 to 16.89 | 0.64 | 0.08 | 0.584 | O 92% |
| 91 | 16.84 to 17.44 | 0.60 | 0.06 | 0.554 | O 91% |
| 92 | 17.30 to 18.22 | 0.47 | 0.03 | 0.530 | O 88% |
| 93 | 18.17 to 18.50 | 0.55 | 0.03 | 0.512 | O 96% |
| 94 | 19.81 to 20.64 | 0.38 | 0.02 | 0.452 | O 91% |
| 95 | 22.83 to 23.06 | 0.12 | 0.01 | 0.361 | O 96% |
| 96 | 24.68 to 24.96 | 0.54 | 0.01 | 0.309 | O 72% |
| 97 | 24.82 to 25.17 | 0.50 | 0.02 | 0.303 | O 83% |
| 98 | 25.31 to 25.70 | 0.31 | 0.03 | 0.291 | O 76% |
| 99 | 25.62 to 26.19 | 0.32 | 0.03 | 0.281 | O 69% |

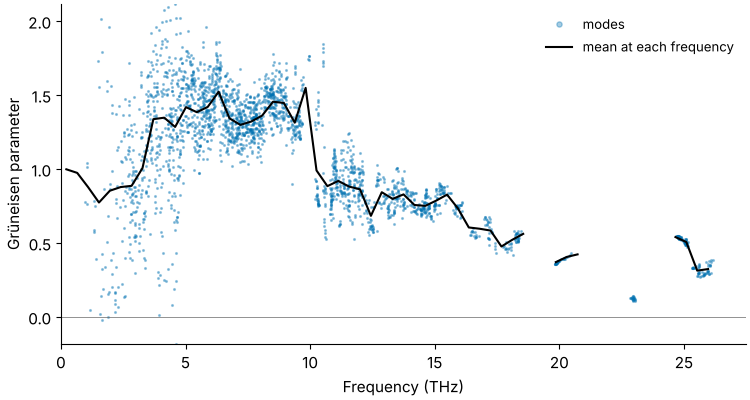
The volume Grüneisen parameters of 2,500 modes of S7 picked at random from the mesh, of which 15 lie outside the plot. A positive one softens as the crystal swells. Modes with a negative one hold 0.2% of the heat capacity at 300 K.

#### Expansion to first order

Warming at a fixed cell builds up a thermal pressure, positive in compression, whose slope with temperature is Σ c·γᵢ/V over the modes, where c is a mode's heat capacity. Letting the cell yield turns that into α = S·Σ c·γ/V. At 300 K, Cv = 2.4502 k per atom and V = 13.508 Å³ per atom, so Cv/V = 2.5043 MPa/K.

| Direction | γ, weighted by heat capacity | Thermal pressure's slope (MPa/K) | α (10⁻⁶/K) |
| --- | --- | --- | --- |
| xx | 1.072 | 2.686 | 26.92 |
| yy | 1.349 | 3.379 | 17.19 |
| zz | 1.061 | 2.657 | 10.89 |
| yz | 0.000 | 0.000 | 0.00 |
| xz | 0.032 | 0.081 | 4.57 |
| xy | 0.000 | 0.000 | 0.00 |

The first three add up to a volume coefficient of 55.0×10⁻⁶/K, and the shears are engineering strains. The tensor's principal values are 10.6, 17.2, 27.2×10⁻⁶/K. Zero-point motion alone swells the static cell by 1.20% in volume. The heat capacity at constant pressure adds T·V·α·C·α, which is 0.0469 k per atom at 300 K.

| T (K) | γ = αBV/Cv | α along a (10⁻⁶/K) | along b | along c | α volume | Volume over the static one (%) | Cp (J/(K mol of atoms)) |
| --- | --- | --- | --- | --- | --- | --- | --- |
| 30 | 0.954 | 0.90 | 0.91 | 0.18 | 2.00 | 1.204 | 0.875 |
| 40 | 1.050 | 2.17 | 1.85 | 0.51 | 4.55 | 1.208 | 1.807 |
| 50 | 1.118 | 3.93 | 2.99 | 0.98 | 7.93 | 1.214 | 2.960 |
| 75 | 1.197 | 9.13 | 6.01 | 2.48 | 17.68 | 1.246 | 6.173 |
| 100 | 1.214 | 13.89 | 8.65 | 4.04 | 26.70 | 1.302 | 9.212 |
| 125 | 1.208 | 17.59 | 10.77 | 5.47 | 33.99 | 1.378 | 11.806 |
| 150 | 1.195 | 20.33 | 12.42 | 6.69 | 39.63 | 1.470 | 13.946 |
| 200 | 1.166 | 23.81 | 14.74 | 8.54 | 47.31 | 1.689 | 17.121 |
| 250 | 1.144 | 25.76 | 16.22 | 9.79 | 52.00 | 1.938 | 19.266 |
| 300 | 1.127 | 26.92 | 17.19 | 10.65 | 55.00 | 2.206 | 20.762 |
| 350 | 1.114 | 27.65 | 17.86 | 11.25 | 57.01 | 2.487 | 21.842 |
| 400 | 1.105 | 28.15 | 18.33 | 11.68 | 58.41 | 2.775 | 22.649 |
| 450 | 1.098 | 28.49 | 18.68 | 12.00 | 59.42 | 3.070 | 23.270 |
| 500 | 1.092 | 28.74 | 18.94 | 12.24 | 60.17 | 3.369 | 23.764 |
| 600 | 1.085 | 29.06 | 19.30 | 12.57 | 61.19 | 3.976 | 24.501 |
| 700 | 1.080 | 29.26 | 19.53 | 12.78 | 61.82 | 4.592 | 25.037 |
| 800 | 1.077 | 29.39 | 19.68 | 12.93 | 62.24 | 5.212 | 25.455 |
| 900 | 1.075 | 29.48 | 19.78 | 13.02 | 62.54 | 5.836 | 25.802 |

Under 30 K the mesh is too coarse for the few modes that count. By 1000 K the strain from warming has passed 1.7% in the mean or 3% in one direction, and a theory of first order gives no value.

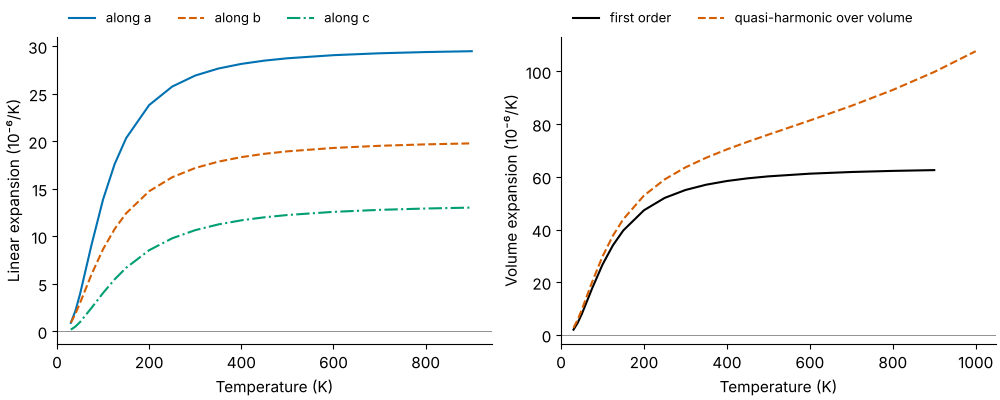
The coefficients of thermal expansion of S7, along the conventional cell's axes to first order (left) and of its volume (right). The first-order curves end before the strain from warming passes 1.7% in the mean or 3% in one direction. The quasi-harmonic curve ends where its least free energy leaves the volumes in the fit, or at 1,000 K.

#### The quasi-harmonic approximation over volume

At each of these volumes the cell's shape and the atoms were relaxed in the static potential, and the phonons were calculated again. Energies are in meV per atom, the static one being measured from the static minimum.

| Change (%) | Volume (Å³/atom) | Static energy | Static pressure (GPa) | Lowest mode (THz) | Mean (THz) | Phonons' free energy at 0 K | 300 K | 600 K | 900 K | In the fit |
| --- | --- | --- | --- | --- | --- | --- | --- | --- | --- | --- |
| −3.5 | 13.035 | 2.83 | 1.981 | 0.31 | 9.575 | 59.40 | 30.00 | −61.59 | −190.83 | yes |
| −2.0 | 13.238 | 0.90 | 1.084 | 0.29 | 9.443 | 58.58 | 28.60 | −64.09 | −194.49 | yes |
| −1.0 | 13.373 | 0.22 | 0.527 | 0.29 | 9.357 | 58.05 | 27.65 | −65.80 | −196.98 | yes |
| 0.0 | 13.508 | 0.00 | 0.000 | 0.28 | 9.273 | 57.52 | 26.69 | −67.51 | −199.51 | yes |
| 1.0 | 13.643 | 0.21 | −0.498 | 0.28 | 9.188 | 57.00 | 25.71 | −69.29 | −202.12 | yes |
| 2.0 | 13.778 | 0.84 | −0.979 | 0.27 | 9.109 | 56.51 | 24.81 | −70.93 | −204.51 | yes |
| 3.5 | 13.981 | 2.51 | −1.662 | 0.26 | 8.985 | 55.74 | 23.29 | −73.69 | −208.58 | yes |
| 5.0 | 14.184 | 5.01 | −2.285 | 0.25 | 8.865 | 55.00 | 21.80 | −76.41 | −212.59 | yes |
| 7.0 | 14.454 | 9.52 | −3.048 | 0.23 | 8.711 | 54.04 | 19.83 | −80.04 | −217.93 | yes |
| 9.5 | 14.791 | 16.85 | −3.895 | 0.20 | 8.525 | 52.88 | 17.35 | −84.62 | −224.69 | yes |

The static energy is fitted by a third-order Birch–Murnaghan curve, which gives the calculated pressures within 0.01 GPa, and the phonons' free energy by a parabola, which misses it at 300 K by at most 0.047 meV per atom. Their sum F is least at the equilibrium volume. There B = V·∂²F/∂V², α = (∂s/∂V)/B with s the entropy, and Cp = Cv + T·V·B·α².

| T (K) | Volume (Å³/atom) | B (GPa) | α volume (10⁻⁶/K) | The same to first order | Cp (J/(K mol of atoms)) |
| --- | --- | --- | --- | --- | --- |
| 0 | 13.6729 | 50.0 | 0.0 | 0.0 | 0.000 |
| 50 | 13.6746 | 49.9 | 9.6 | 7.9 | 3.062 |
| 75 | 13.6794 | 49.7 | 20.1 | 17.7 | 6.334 |
| 100 | 13.6882 | 49.4 | 29.8 | 26.7 | 9.400 |
| 125 | 13.6996 | 49.0 | 37.6 | 34.0 | 12.005 |
| 150 | 13.7137 | 48.7 | 43.9 | 39.6 | 14.147 |
| 200 | 13.7470 | 47.9 | 52.9 | 47.3 | 17.322 |
| 250 | 13.7857 | 47.1 | 59.0 | 52.0 | 19.471 |
| 300 | 13.8283 | 46.3 | 63.6 | 55.0 | 20.979 |
| 350 | 13.8735 | 45.4 | 67.2 | 57.0 | 22.081 |
| 400 | 13.9213 | 44.5 | 70.4 | 58.4 | 22.919 |
| 450 | 13.9714 | 43.6 | 73.3 | 59.4 | 23.582 |
| 500 | 14.0236 | 42.7 | 76.0 | 60.2 | 24.128 |
| 600 | 14.1347 | 40.9 | 81.4 | 61.2 | 25.005 |
| 700 | 14.2541 | 39.0 | 86.9 | 61.8 | 25.733 |
| 800 | 14.3827 | 37.0 | 93.0 | 62.2 | 26.408 |
| 900 | 14.5219 | 35.0 | 99.8 | 62.5 | 27.093 |
| 1000 | 14.6729 | 32.9 | 107.7 | none | 27.833 |

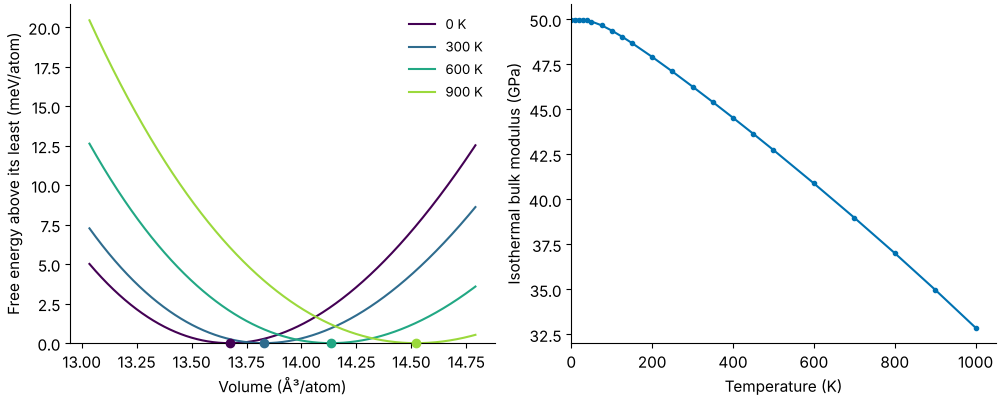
The fitted quasi-harmonic free energy of S7 against volume, each curve measured from its own lowest value, with a dot on each minimum that lies inside the range (left). The bulk modulus is the curvature at the minimum (right).

#### Error bars

The first-order calculation was repeated with a supercell of 198 atoms, a mesh of 6×6×6 and strains of ±1.0%. Its lowest mode is 0.33i THz. At 300 K the two runs give the following.

| Run | α along a (10⁻⁶/K) | along b | along c | α volume | γ = αBV/Cv | Static B (GPa) | Cp (J/(K mol of atoms)) | Entropy (J/(K mol of atoms)) |
| --- | --- | --- | --- | --- | --- | --- | --- | --- |
| Main | 26.92 | 17.19 | 10.65 | 55.00 | 1.13 | 51.30 | 20.76 | 21.90 |
| Repeated | 28.43 | 15.78 | 10.19 | 54.52 | 1.12 | 51.50 | 20.75 | 21.93 |

The fit over volume was repeated without an outer volume.

| Fit | B (GPa) | α volume (10⁻⁶/K) |
| --- | --- | --- |
| All volumes | 46.27 | 63.58 |
| Without the smallest | 46.35 | 63.63 |
| Without the largest | 46.11 | 64.03 |

| Value | Source | Arithmetic | Change |
| --- | --- | --- | --- |
| Volume expansion, first order (10⁻⁶/K) | supercell, mesh and strain | 54.52 − 55.00 | −0.48 |
| Volume expansion, first order (10⁻⁶/K) | the two theories | 63.58 − 55.00 | 8.58 |
| Volume expansion, quasi-harmonic over volume (10⁻⁶/K) | the two theories | 55.00 − 63.58 | −8.58 |
| Volume expansion, quasi-harmonic over volume (10⁻⁶/K) | the fit's range | 64.03 − 63.58 | 0.45 |
| Grüneisen parameter, αBV/Cv | supercell, mesh and strain | 1.12 − 1.13 | −0.01 |
| Grüneisen parameter, αBV/Cv | the two theories | 8.58 × 0.0205, which is BV/Cv in 10⁶ K | 0.18 |
| Cp (J/(K mol of atoms)) | supercell, mesh and strain | 20.75 − 20.76 | −0.01 |
| Cp (J/(K mol of atoms)) | the expansion's bar | 2 × 8.59/55.00 × 0.39, which is Cp − Cv | 0.12 |
| Vibrational entropy (J/(K mol of atoms)) | supercell, mesh and strain | 21.93 − 21.90 | 0.03 |
| Static bulk modulus (GPa) | supercell, mesh and strain | 51.50 − 51.30 | 0.20 |
| Bulk modulus, quasi-harmonic over volume (GPa) | the fit's range | 46.11 − 46.27 | −0.16 |

A value's bar is the root of the sum of the squares of its changes, and at least one in the last place that is printed.

### The polymorph's values

| At 300 K | Value | Error bar | The bar covers |
| --- | --- | --- | --- |
| Volume expansion, first order (10⁻⁶/K) | 55.0 | ±8.6 | supercell, mesh and strain; the two theories |
| Volume expansion, quasi-harmonic over volume (10⁻⁶/K) | 63.6 | ±8.6 | the two theories; the fit's range |
| Grüneisen parameter, αBV/Cv | 1.13 | ±0.18 | supercell, mesh and strain; the two theories |
| Cp (J/(K mol of atoms)) | 20.76 | ±0.12 | supercell, mesh and strain; the expansion's bar |
| Vibrational entropy (J/(K mol of atoms)) | 21.90 | ±0.03 | supercell, mesh and strain |
| Static bulk modulus (GPa) | 51.3 | ±0.2 | supercell, mesh and strain |
| Bulk modulus, quasi-harmonic over volume (GPa) | 46.3 | ±0.2 | the fit's range |
| Cp (J/(g K)) | 0.730 | ±0.004 | supercell, mesh and strain; the expansion's bar |
| Debye temperature of the hot limit, from the mean square frequency (K) | 666 | not calculated | nothing |

The linear expansion of S7 at 300 K, to first order and in 10⁻⁶/K, is:

| Run | Along a | Along b | Along c | Least principal value | Middle | Greatest |
| --- | --- | --- | --- | --- | --- | --- |
| Main | 26.9 | 17.2 | 10.7 | 10.6 | 17.2 | 27.2 |
| Repeated with other settings | 28.4 | 15.8 | 10.2 | 10.0 | 15.8 | 28.7 |

As a test, six supercells were drawn from the harmonic phonons' own distribution of displacements, with zero-point motion. This is the rms force that the harmonic constants miss in them, as a share of the whole, at the first of 100, 300 and 600 K where it passes 40%. A large share need not shift an element's mean frequency much.

| T (K) | All atoms of S7 | O | Na | V | Sb | Ta |
| --- | --- | --- | --- | --- | --- | --- |
| 600 | 33% | 35% | 42% | 23% | 28% | 22% |

No bar covers anharmonicity beyond the quasi-harmonic level or the functional's error. For Na in S7 42% of the rms force isn't harmonic at 600 K, so that element's motion is rough from there. No separate long-range electric term is added to the phonons, so the splitting of longitudinal from transverse optical modes is missing at Γ and rough near it. Values above room temperature assume that the phase survives.

## Thermal conductivity of the lattice of polymorph S7

The phonons here are calculated in the learned interatomic potential that was used for the structure search.

Phonons carry heat in two ways. Each mode travels as a particle until it is scattered, which gives κ = Σ c·v·v·τ/V from its heat capacity c, group velocity v and lifetime τ. Where branches lie closer together than their widths, heat also passes between them like a wave. That second part, the coherence, comes from the terms of the Green–Kubo formula that join two different branches at one wave vector, each weighted by a Lorentzian of their difference in frequency with the sum of their widths. It is negligible in simple crystals, but its share grows with temperature, and it can dominate in large or soft cells. Both need the modes' widths, and so the cubic part of the energy.

### Polymorph S7

The structure (33 atoms in the primitive cell) is at rest in the potential, and its harmonic constants come from a supercell of 396 atoms.

#### How anharmonic it is

Six supercells were drawn at each temperature from the harmonic phonons' own distribution of displacements, with zero-point motion and without modes under 0.3 THz. The measure is the rms of the force that the harmonic constants miss, over the rms of the whole force. Perturbation theory is taken here to be rough where that passes 0.4.

| T (K) | All atoms | O | Na | V | Sb | Ta |
| --- | --- | --- | --- | --- | --- | --- |
| 100 | 0.180 | 0.177 | 0.230 | 0.162 | 0.165 | 0.178 |
| 300 | 0.248 | 0.252 | 0.319 | 0.172 | 0.238 | 0.204 |
| 600 | 0.334 | 0.346 | 0.417 | 0.228 | 0.284 | 0.220 |

#### Third-order force constants

Each atom of the primitive cell was moved by ±0.03 Å along each axis, together with each atom within 5.11 Å of it, in a supercell of 198 atoms. That took 45,612 supercells. From the force F on a third atom, Φ = −[F(+,+) − F(+,−) − F(−,+) + F(−,−)]/(4h²), where h is the step. The constants were kept for the 23,121 ordered sets of three atoms, the first in the primitive cell, that all lie within that range of one another. They should not depend on the order of the three, and averaging over the orders changed them by 0.38%. They should also sum to zero over any one atom, since moving the whole crystal costs nothing. The cut-off breaks that rule slightly, and restoring it changed them by 0.67%.

#### Widths

A mode decays into two others, or merges with one, at a rate given by the golden rule, and its width is that rate over 2π. The sum runs over a mesh of 168 wave vectors, of which 55 are distinct, with tetrahedra for the conservation of energy. Natural isotopes add a width that doesn't depend on temperature. Widths here are full widths in THz, and a lifetime is τ = 1/(2π × width). These are the optical modes at Γ. The rule fails for a mode that is wider than its frequency, and overstates the isotopes' width in a flat branch. No separate long-range electric term is added to the phonons, so the splitting of longitudinal from transverse optical modes is missing at Γ and rough near it.

| Mode | THz | Width at 100 K | 300 K | 600 K | From isotopes | Lifetime at 300 K (ps) |
| --- | --- | --- | --- | --- | --- | --- |
| 4 | 2.30 | 0.0141 | 0.0670 | 0.1423 | 0.0000 | 2.37 |
| 5 | 2.56 | 0.0226 | 0.1010 | 0.2127 | 0.0000 | 1.57 |
| 6 | 2.95 | 0.0376 | 0.1672 | 0.3531 | 0.0000 | 0.952 |
| 7 | 3.08 | 0.0229 | 0.1028 | 0.2178 | 0.0000 | 1.55 |
| 8 | 3.33 | 0.0186 | 0.0826 | 0.1739 | 0.0000 | 1.93 |
| 9 | 3.40 | 0.0237 | 0.1106 | 0.2337 | 0.0000 | 1.44 |
| 10 | 3.56 | 0.0254 | 0.1177 | 0.2491 | 0.0001 | 1.35 |
| 11 | 3.79 | 0.0143 | 0.0699 | 0.1488 | 0.0000 | 2.28 |
| 12 | 3.82 | 0.0217 | 0.1083 | 0.2313 | 0.0000 | 1.47 |
| 13 | 3.98 | 0.0276 | 0.1218 | 0.2567 | 0.0000 | 1.31 |
| 14 | 4.05 | 0.0248 | 0.1187 | 0.2528 | 0.0000 | 1.34 |
| 15 | 4.21 | 0.0127 | 0.0702 | 0.1528 | 0.0001 | 2.26 |
| 16 | 4.34 | 0.0281 | 0.1462 | 0.3138 | 0.0000 | 1.09 |
| 17 | 4.37 | 0.0194 | 0.0883 | 0.1872 | 0.0000 | 1.80 |
| 18 | 4.41 | 0.0181 | 0.0831 | 0.1760 | 0.0000 | 1.91 |
| 19 | 4.51 | 0.0202 | 0.1005 | 0.2156 | 0.0000 | 1.58 |
| 20 | 4.61 | 0.0238 | 0.1087 | 0.2302 | 0.0001 | 1.46 |
| 21 | 4.71 | 0.0203 | 0.1005 | 0.2156 | 0.0000 | 1.58 |
| 22 | 4.86 | 0.0196 | 0.0836 | 0.1761 | 0.0001 | 1.90 |
| 23 | 4.97 | 0.0339 | 0.1459 | 0.3088 | 0.0000 | 1.09 |
| 24 | 5.08 | 0.0453 | 0.1849 | 0.3891 | 0.0001 | 0.861 |
| 25 | 5.27 | 0.0264 | 0.1064 | 0.2228 | 0.0001 | 1.50 |
| 26 | 5.36 | 0.0364 | 0.1529 | 0.3221 | 0.0000 | 1.04 |
| 27 | 5.41 | 0.0306 | 0.1269 | 0.2670 | 0.0001 | 1.25 |
| 28 | 5.61 | 0.0366 | 0.1414 | 0.2943 | 0.0000 | 1.13 |
| 29 | 5.63 | 0.0259 | 0.1147 | 0.2431 | 0.0000 | 1.39 |
| 30 | 5.87 | 0.0342 | 0.1421 | 0.2998 | 0.0000 | 1.12 |
| 31 | 5.96 | 0.0588 | 0.2110 | 0.4372 | 0.0000 | 0.754 |
| 32 | 6.02 | 0.0382 | 0.1497 | 0.3125 | 0.0000 | 1.06 |
| 33 | 6.14 | 0.0633 | 0.2201 | 0.4537 | 0.0000 | 0.723 |
| 34 | 6.18 | 0.0458 | 0.1675 | 0.3480 | 0.0001 | 0.950 |
| 35 | 6.27 | 0.0399 | 0.1421 | 0.2943 | 0.0000 | 1.12 |
| 36 | 6.41 | 0.0699 | 0.2452 | 0.5059 | 0.0000 | 0.649 |
| 37 | 6.58 | 0.0244 | 0.0945 | 0.1992 | 0.0000 | 1.68 |
| 38 | 6.58 | 0.0391 | 0.1470 | 0.3067 | 0.0000 | 1.08 |
| 39 | 6.81 | 0.0594 | 0.2070 | 0.4286 | 0.0000 | 0.769 |
| 40 | 6.93 | 0.0378 | 0.1334 | 0.2767 | 0.0000 | 1.19 |
| 41 | 6.99 | 0.0364 | 0.1430 | 0.3013 | 0.0000 | 1.11 |
| 42 | 7.24 | 0.0406 | 0.1354 | 0.2793 | 0.0000 | 1.18 |
| 43 | 7.31 | 0.0327 | 0.1120 | 0.2318 | 0.0000 | 1.42 |
| 44 | 7.42 | 0.0596 | 0.2064 | 0.4278 | 0.0000 | 0.771 |
| 45 | 7.58 | 0.0630 | 0.1960 | 0.3990 | 0.0000 | 0.812 |
| 46 | 7.59 | 0.0397 | 0.1381 | 0.2863 | 0.0000 | 1.15 |
| 47 | 7.67 | 0.0489 | 0.1580 | 0.3237 | 0.0000 | 1.01 |
| 48 | 7.79 | 0.0491 | 0.1645 | 0.3392 | 0.0001 | 0.967 |
| 49 | 7.87 | 0.0679 | 0.2171 | 0.4438 | 0.0000 | 0.733 |
| 50 | 8.11 | 0.0657 | 0.2250 | 0.4673 | 0.0001 | 0.707 |
| 51 | 8.18 | 0.0866 | 0.2662 | 0.5439 | 0.0001 | 0.598 |
| 52 | 8.20 | 0.0656 | 0.1885 | 0.3795 | 0.0001 | 0.844 |
| 53 | 8.32 | 0.0710 | 0.2380 | 0.4921 | 0.0007 | 0.667 |
| 54 | 8.38 | 0.0727 | 0.2443 | 0.5026 | 0.0011 | 0.649 |
| 55 | 8.47 | 0.0720 | 0.2211 | 0.4508 | 0.0000 | 0.720 |
| 56 | 8.61 | 0.0746 | 0.2404 | 0.4943 | 0.0002 | 0.662 |
| 57 | 8.64 | 0.0969 | 0.2790 | 0.5640 | 0.0002 | 0.570 |
| 58 | 8.69 | 0.0716 | 0.2138 | 0.4329 | 0.0000 | 0.744 |
| 59 | 8.87 | 0.0977 | 0.3021 | 0.6210 | 0.0006 | 0.526 |
| 60 | 9.07 | 0.1672 | 0.4315 | 0.8527 | 0.0001 | 0.369 |
| 61 | 9.21 | 0.0657 | 0.1862 | 0.3753 | 0.0001 | 0.855 |
| 62 | 9.38 | 0.0748 | 0.2410 | 0.4941 | 0.0005 | 0.659 |
| 63 | 9.57 | 0.0791 | 0.2424 | 0.4954 | 0.0018 | 0.652 |
| 64 | 9.59 | 0.1254 | 0.3570 | 0.7195 | 0.0013 | 0.444 |
| 65 | 10.27 | 0.1921 | 0.4423 | 0.8585 | 0.0049 | 0.356 |
| 66 | 10.47 | 0.0987 | 0.2410 | 0.4742 | 0.0004 | 0.659 |
| 67 | 10.82 | 0.1223 | 0.3086 | 0.6123 | 0.0050 | 0.507 |
| 68 | 10.86 | 0.1558 | 0.3628 | 0.7088 | 0.0018 | 0.437 |
| 69 | 10.95 | 0.1527 | 0.3677 | 0.7216 | 0.0076 | 0.424 |
| 70 | 11.12 | 0.1147 | 0.2676 | 0.5230 | 0.0018 | 0.591 |
| 71 | 11.38 | 0.1651 | 0.3975 | 0.7801 | 0.0011 | 0.399 |
| 72 | 11.47 | 0.1588 | 0.3638 | 0.7100 | 0.0016 | 0.436 |
| 73 | 11.47 | 0.1532 | 0.3764 | 0.7417 | 0.0006 | 0.422 |
| 74 | 11.61 | 0.1734 | 0.4078 | 0.7964 | 0.0017 | 0.389 |
| 75 | 11.85 | 0.1680 | 0.3766 | 0.7339 | 0.0000 | 0.423 |
| 76 | 12.02 | 0.1409 | 0.3262 | 0.6350 | 0.0006 | 0.487 |
| 77 | 12.23 | 0.1945 | 0.4325 | 0.8424 | 0.0002 | 0.368 |
| 78 | 12.36 | 0.1406 | 0.3041 | 0.5887 | 0.0032 | 0.518 |
| 79 | 12.64 | 0.0923 | 0.2513 | 0.5062 | 0.0015 | 0.630 |
| 80 | 13.40 | 0.1615 | 0.3325 | 0.6368 | 0.0016 | 0.476 |
| 81 | 13.44 | 0.1588 | 0.3270 | 0.6234 | 0.0024 | 0.483 |
| 82 | 13.68 | 0.2367 | 0.4807 | 0.9121 | 0.0015 | 0.330 |
| 83 | 13.78 | 0.1270 | 0.2600 | 0.4943 | 0.0029 | 0.605 |
| 84 | 14.13 | 0.1574 | 0.3206 | 0.6097 | 0.0032 | 0.491 |
| 85 | 14.67 | 0.1247 | 0.2460 | 0.4644 | 0.0063 | 0.631 |
| 86 | 14.79 | 0.1957 | 0.3693 | 0.6904 | 0.0092 | 0.421 |
| 87 | 14.97 | 0.1325 | 0.2769 | 0.5292 | 0.0008 | 0.573 |
| 88 | 15.21 | 0.1253 | 0.2509 | 0.4750 | 0.0030 | 0.627 |
| 89 | 15.61 | 0.1180 | 0.2560 | 0.4972 | 0.0001 | 0.621 |
| 90 | 15.87 | 0.2081 | 0.4359 | 0.8389 | 0.0083 | 0.358 |
| 91 | 17.17 | 0.1426 | 0.2826 | 0.5345 | 0.0105 | 0.543 |
| 92 | 17.30 | 0.0992 | 0.1820 | 0.3363 | 0.0005 | 0.872 |
| 93 | 18.26 | 0.2034 | 0.3633 | 0.6648 | 0.0252 | 0.410 |
| 94 | 19.98 | 0.2307 | 0.4026 | 0.7329 | 0.0066 | 0.389 |
| 95 | 22.95 | 0.1332 | 0.1996 | 0.3459 | 0.0850 | 0.559 |
| 96 | 24.77 | 0.0386 | 0.0526 | 0.0880 | 0.0505 | 1.54 |
| 97 | 24.81 | 0.1469 | 0.1937 | 0.3205 | 0.0619 | 0.623 |
| 98 | 25.34 | 0.0125 | 0.0176 | 0.0296 | 0.0136 | 5.11 |
| 99 | 25.65 | 0.0109 | 0.0163 | 0.0279 | 0.0102 | 6.01 |

Over the whole mesh at 300 K, with the branches numbered by frequency and the means weighted by heat capacity:

| Branch | Mean THz | Heat capacity (kJ/(m³ K)) | Mean speed (km/s) | Mean width (THz) | Particle conductivity (mW/(m K)) |
| --- | --- | --- | --- | --- | --- |
| 1 | 1.63 | 30.6 | 2.159 | 0.0536 | 253.4 |
| 2 | 1.89 | 30.5 | 2.158 | 0.0423 | 391.3 |
| 3 | 2.28 | 30.4 | 1.841 | 0.0583 | 245.9 |
| 4 | 2.57 | 30.5 | 1.075 | 0.0698 | 36.9 |
| 5 | 2.75 | 30.5 | 1.058 | 0.0714 | 35.0 |
| 6 | 2.96 | 30.4 | 0.910 | 0.0824 | 24.4 |
| 7 | 3.12 | 30.3 | 0.774 | 0.0903 | 15.9 |
| 8 | 3.31 | 30.3 | 0.659 | 0.0972 | 11.5 |
| 9 | 3.45 | 30.2 | 0.503 | 0.0976 | 5.9 |
| 10 | 3.62 | 30.1 | 0.437 | 0.1083 | 4.1 |
| 11 | 3.79 | 30.0 | 0.472 | 0.1031 | 4.5 |
| 12 | 3.89 | 30.0 | 0.465 | 0.1137 | 4.0 |
| 13 | 4.01 | 29.9 | 0.514 | 0.1104 | 4.6 |
| 14 | 4.15 | 29.9 | 0.505 | 0.1038 | 4.8 |
| 15 | 4.26 | 29.8 | 0.412 | 0.1037 | 3.7 |
| 16 | 4.36 | 29.7 | 0.476 | 0.0992 | 4.5 |
| 17 | 4.45 | 29.7 | 0.455 | 0.1043 | 3.9 |
| 18 | 4.55 | 29.6 | 0.428 | 0.1053 | 3.3 |
| 19 | 4.68 | 29.6 | 0.497 | 0.1096 | 4.5 |
| 20 | 4.79 | 29.5 | 0.493 | 0.1046 | 4.6 |
| 21 | 4.89 | 29.4 | 0.429 | 0.1133 | 3.0 |
| 22 | 4.97 | 29.4 | 0.491 | 0.1149 | 4.0 |
| 23 | 5.10 | 29.3 | 0.324 | 0.1310 | 1.7 |
| 24 | 5.20 | 29.2 | 0.416 | 0.1333 | 2.6 |
| 25 | 5.29 | 29.2 | 0.406 | 0.1331 | 2.4 |
| 26 | 5.40 | 29.1 | 0.466 | 0.1256 | 3.2 |
| 27 | 5.52 | 29.0 | 0.403 | 0.1277 | 2.7 |
| 28 | 5.62 | 29.0 | 0.379 | 0.1402 | 2.2 |
| 29 | 5.70 | 28.9 | 0.420 | 0.1411 | 2.5 |
| 30 | 5.81 | 28.8 | 0.426 | 0.1398 | 2.5 |
| 31 | 5.92 | 28.8 | 0.401 | 0.1486 | 2.2 |
| 32 | 6.03 | 28.7 | 0.390 | 0.1532 | 1.9 |
| 33 | 6.11 | 28.6 | 0.368 | 0.1653 | 1.5 |
| 34 | 6.20 | 28.6 | 0.324 | 0.1721 | 1.2 |
| 35 | 6.31 | 28.5 | 0.346 | 0.1715 | 1.4 |
| 36 | 6.40 | 28.4 | 0.316 | 0.1795 | 1.2 |
| 37 | 6.54 | 28.3 | 0.437 | 0.1649 | 2.3 |
| 38 | 6.65 | 28.2 | 0.376 | 0.1548 | 1.9 |
| 39 | 6.75 | 28.1 | 0.367 | 0.1490 | 1.6 |
| 40 | 6.86 | 28.0 | 0.402 | 0.1487 | 2.0 |
| 41 | 6.99 | 27.9 | 0.516 | 0.1579 | 3.2 |
| 42 | 7.09 | 27.9 | 0.456 | 0.1560 | 2.6 |
| 43 | 7.18 | 27.8 | 0.423 | 0.1638 | 2.1 |
| 44 | 7.28 | 27.7 | 0.394 | 0.1590 | 1.7 |
| 45 | 7.42 | 27.6 | 0.366 | 0.1558 | 1.6 |
| 46 | 7.53 | 27.5 | 0.413 | 0.1666 | 1.8 |
| 47 | 7.63 | 27.4 | 0.431 | 0.1774 | 1.8 |
| 48 | 7.73 | 27.3 | 0.419 | 0.1829 | 1.7 |
| 49 | 7.83 | 27.2 | 0.477 | 0.1851 | 2.2 |
| 50 | 7.94 | 27.1 | 0.452 | 0.1897 | 1.8 |
| 51 | 8.02 | 27.1 | 0.476 | 0.2015 | 1.9 |
| 52 | 8.14 | 26.9 | 0.479 | 0.2224 | 1.8 |
| 53 | 8.27 | 26.8 | 0.416 | 0.2371 | 1.6 |
| 54 | 8.40 | 26.7 | 0.289 | 0.2516 | 0.6 |
| 55 | 8.51 | 26.6 | 0.376 | 0.2656 | 1.0 |
| 56 | 8.60 | 26.5 | 0.304 | 0.2685 | 0.6 |
| 57 | 8.72 | 26.4 | 0.413 | 0.2587 | 1.1 |
| 58 | 8.84 | 26.3 | 0.340 | 0.2806 | 0.8 |
| 59 | 8.95 | 26.2 | 0.332 | 0.3140 | 0.7 |
| 60 | 9.11 | 26.0 | 0.455 | 0.2995 | 1.2 |
| 61 | 9.30 | 25.8 | 0.327 | 0.2670 | 0.8 |
| 62 | 9.45 | 25.7 | 0.369 | 0.2842 | 0.9 |
| 63 | 9.58 | 25.6 | 0.289 | 0.3277 | 0.5 |
| 64 | 9.94 | 25.2 | 0.871 | 0.3223 | 5.9 |
| 65 | 10.34 | 24.8 | 0.467 | 0.3686 | 1.5 |
| 66 | 10.57 | 24.5 | 0.303 | 0.3074 | 0.5 |
| 67 | 10.83 | 24.3 | 0.191 | 0.3481 | 0.2 |
| 68 | 10.94 | 24.1 | 0.257 | 0.3620 | 0.3 |
| 69 | 11.03 | 24.1 | 0.301 | 0.3548 | 0.5 |
| 70 | 11.18 | 23.9 | 0.346 | 0.3241 | 0.6 |
| 71 | 11.33 | 23.7 | 0.375 | 0.3287 | 0.7 |
| 72 | 11.51 | 23.5 | 0.318 | 0.3408 | 0.5 |
| 73 | 11.63 | 23.4 | 0.378 | 0.3563 | 0.6 |
| 74 | 11.74 | 23.3 | 0.388 | 0.3417 | 0.7 |
| 75 | 11.96 | 23.0 | 0.397 | 0.3354 | 0.7 |
| 76 | 12.11 | 22.9 | 0.424 | 0.3162 | 1.0 |
| 77 | 12.41 | 22.5 | 0.387 | 0.4779 | 0.6 |
| 78 | 12.83 | 22.1 | 0.927 | 0.3232 | 4.5 |
| 79 | 12.99 | 21.9 | 0.717 | 0.3583 | 2.4 |
| 80 | 13.34 | 21.5 | 0.363 | 0.3459 | 0.5 |
| 81 | 13.49 | 21.3 | 0.300 | 0.3811 | 0.3 |
| 82 | 13.72 | 21.0 | 0.284 | 0.3947 | 0.3 |
| 83 | 14.03 | 20.7 | 0.585 | 0.3623 | 1.5 |
| 84 | 14.33 | 20.3 | 0.616 | 0.3411 | 1.8 |
| 85 | 14.60 | 20.0 | 0.294 | 0.2887 | 0.4 |
| 86 | 14.76 | 19.9 | 0.520 | 0.3271 | 1.0 |
| 87 | 15.08 | 19.5 | 0.445 | 0.3003 | 0.8 |
| 88 | 15.33 | 19.2 | 0.754 | 0.2682 | 2.8 |
| 89 | 15.90 | 18.5 | 0.529 | 0.3115 | 1.4 |
| 90 | 16.29 | 18.1 | 1.186 | 0.2934 | 7.4 |
| 91 | 17.13 | 17.2 | 0.624 | 0.2943 | 1.6 |
| 92 | 17.80 | 16.4 | 1.366 | 0.2692 | 8.3 |
| 93 | 18.30 | 15.9 | 0.476 | 0.3451 | 0.9 |
| 94 | 20.06 | 14.0 | 0.872 | 0.4232 | 1.7 |
| 95 | 22.95 | 11.2 | 0.270 | 0.2803 | 0.2 |
| 96 | 24.80 | 9.6 | 0.368 | 0.1558 | 0.6 |
| 97 | 25.04 | 9.4 | 0.386 | 0.1462 | 0.7 |
| 98 | 25.51 | 9.0 | 0.466 | 0.0486 | 2.9 |
| 99 | 25.92 | 8.7 | 0.744 | 0.0343 | 9.9 |

The heat capacity comes to 2.50 MJ/(m³ K), and the last column to 1.21 W/(m K). The mean mode moves at 0.53 km/s and has a width of 0.20 THz, against a mean spacing between branches of 26.19/99 = 0.26 THz. Weighted by the particle conductivity, the median speed is 2.83 km/s, the median lifetime 4.6 ps and the median mean free path 14 nm.

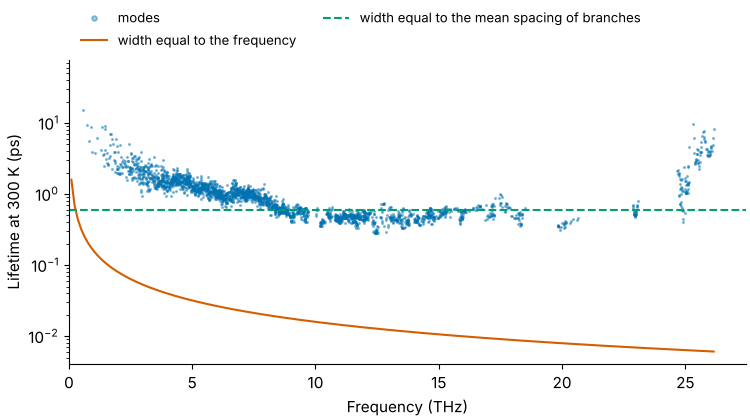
The lifetimes at 300 K of 2,500 modes of S7, picked at random from the mesh's distinct wave vectors. Modes below the dashed line overlap their neighbours, as do some above it where branches crowd. Below the solid line a mode would hardly oscillate, and none of those drawn lies there.

#### The conductivity

Conductivities are in W/(m K). x, y and z are the Cartesian axes in which the conventional cell's unit vectors are a = (1.000, 0.000, 0.000), b = (0.000, 1.000, 0.000), c = (−0.208, 0.000, 0.978).

| T (K) | xx | yy | zz | yz | xz | xy | Mean as particles | Mean between branches | Mean in total | Width ÷ frequency, capped at 100%, mean by heat capacity |
| --- | --- | --- | --- | --- | --- | --- | --- | --- | --- | --- |
| 50 | 13.459 | 18.249 | 25.074 | 0.000 | −2.709 | 0.000 | 18.908 | 0.019 | 18.927 | 0.2% |
| 100 | 3.546 | 4.754 | 6.630 | 0.000 | −0.753 | 0.000 | 4.851 | 0.126 | 4.977 | 0.7% |
| 150 | 2.116 | 2.808 | 3.867 | 0.000 | −0.434 | 0.000 | 2.687 | 0.244 | 2.930 | 1.2% |
| 200 | 1.622 | 2.134 | 2.895 | 0.000 | −0.321 | 0.000 | 1.883 | 0.334 | 2.217 | 1.7% |
| 300 | 1.244 | 1.607 | 2.125 | 0.000 | −0.228 | 0.000 | 1.210 | 0.448 | 1.659 | 2.6% |
| 400 | 1.089 | 1.382 | 1.791 | 0.000 | −0.185 | 0.000 | 0.907 | 0.514 | 1.421 | 3.4% |
| 500 | 1.005 | 1.253 | 1.597 | 0.000 | −0.159 | 0.000 | 0.729 | 0.556 | 1.285 | 4.3% |
| 600 | 0.952 | 1.169 | 1.468 | 0.000 | −0.141 | 0.000 | 0.612 | 0.585 | 1.197 | 5.1% |
| 750 | 0.901 | 1.085 | 1.338 | 0.000 | −0.122 | 0.000 | 0.494 | 0.614 | 1.108 | 6.4% |
| 900 | 0.868 | 1.028 | 1.249 | 0.000 | −0.108 | 0.000 | 0.414 | 0.634 | 1.048 | 7.7% |

At 300 K the principal values are 1.19, 1.61 and 2.18, and the terms between branches give 27% of the mean. From 300 to 600 K the mean goes as T to the power −0.47, where particles with a classical heat capacity would give −1. The value at 50 K hangs on few modes, and is the least sure.

With the heat capacity C, the mean conductivity gives the diffusivity κ/C, which sets how fast a change of temperature spreads, and the effusivity √(κC), which sets how much heat a surface takes up.

| T (K) | κ (W/(m K)) | C (MJ/(m³ K)) | Diffusivity (mm²/s) | Effusivity (W √s/(m² K)) |
| --- | --- | --- | --- | --- |
| 100 | 4.98 | 1.13 | 4.41 | 2370 |
| 300 | 1.66 | 2.50 | 0.663 | 2040 |
| 600 | 1.20 | 2.89 | 0.414 | 1860 |

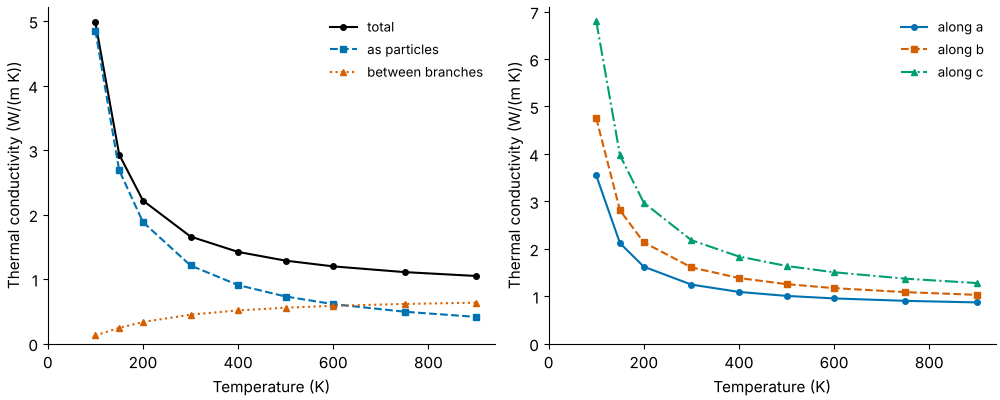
The lattice's thermal conductivity of S7, from the first run (on a mesh, with Lorentzian lines), as the mean over directions with its two parts (left), and in total along the conventional cell's axes (right).

#### Which phonons carry it

| Frequency (THz) | Particle conductivity at 300 K (mW/(m K)) |
| --- | --- |
| 0.00 to 1.31 | 323.4 |
| 1.31 to 2.62 | 608.8 |
| 2.62 to 3.92 | 99.7 |
| 3.92 to 5.23 | 45.5 |
| 5.23 to 6.54 | 26.4 |
| 6.54 to 7.85 | 24.7 |
| 7.85 to 9.16 | 13.4 |
| 9.16 to 10.46 | 8.8 |
| 10.46 to 11.77 | 5.1 |
| 11.77 to 13.08 | 9.0 |
| 13.08 to 14.39 | 4.6 |
| 14.39 to 15.70 | 5.4 |
| 15.70 to 17.00 | 9.0 |
| 17.00 to 18.31 | 10.2 |
| 18.31 to 19.62 | 0.4 |
| 19.62 to 20.93 | 1.7 |
| 20.93 to 22.24 | 0.0 |
| 22.24 to 23.54 | 0.2 |
| 23.54 to 24.85 | 0.4 |
| 24.85 to 26.16 | 13.6 |

| Mean free path up to (nm) | Share of the particle conductivity |
| --- | --- |
| 0.24 | 0.9% |
| 0.48 | 3.9% |
| 0.96 | 10.6% |
| 1.9 | 16.7% |
| 3.9 | 23.3% |
| 7.7 | 37.4% |
| 15 | 51.9% |
| 31 | 73.0% |
| 62 | 91.8% |

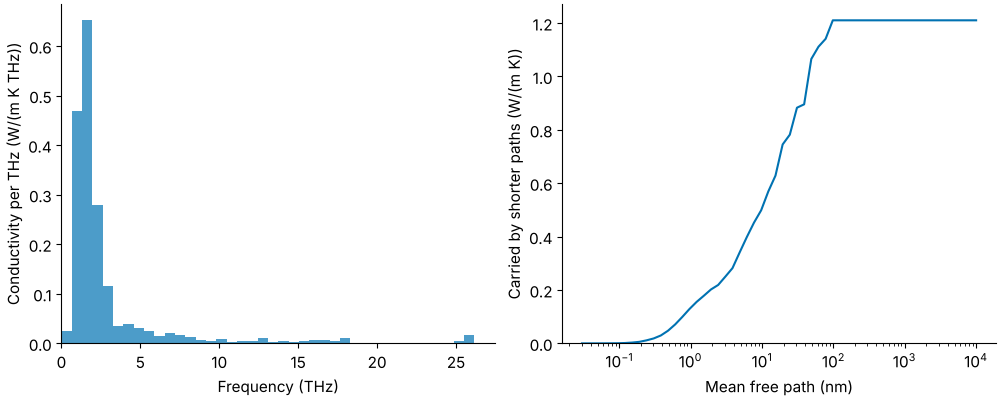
Which phonons of S7 carry the particle part of the conductivity at 300 K, by frequency (left) and accumulated over mean free path (right). Half of it comes from under 1.7 THz, and half from paths shorter than 14 nm.

Walls a distance L apart add a rate of about v/L to each mode. This is the mean conductivity with them, taking the terms between branches as unchanged, beside that of an isotopically pure crystal.

| T (K) | Large crystal | L = 10 nm | L = 30 nm | L = 100 nm | L = 1,000 nm | No isotopes |
| --- | --- | --- | --- | --- | --- | --- |
| 100 | 4.98 | 1.05 | 1.80 | 2.87 | 4.50 | 4.98 |
| 300 | 1.66 | 1.02 | 1.25 | 1.47 | 1.63 | 1.68 |
| 600 | 1.20 | 0.964 | 1.07 | 1.14 | 1.19 | 1.21 |

#### Convergence

At 300 K, as means over directions in W/(m K):

| Run | Wave vectors | Range of the constants (Å) | As particles | Between branches | Total |
| --- | --- | --- | --- | --- | --- |
| Main | 168 | 5.11 | 1.210 | 0.448 | 1.659 |
| Coarser mesh | 60 | 5.11 | 1.084 | 0.450 | 1.534 |
| Coarser mesh and shorter range | 60 | 4.18 | 1.082 | 0.450 | 1.532 |

The runs' differences give an error bar on the mean at 300 K. Where the finer mesh gives more, what a mesh misses is taken to go as its spacing.

| Source | Arithmetic | Change (W/(m K)) |
| --- | --- | --- |
| Mesh, carried on to an endless one | (1.659 − 1.534)/(∛(168/60) − 1) | 0.305 |
| Range of the constants | 1.532 − 1.534 | −0.002 |

The root of the sum of their squares is 0.305 W/(m K).

A finite mesh misses the longest sound waves, and relaxation times treat collisions that keep the crystal momentum as if they resisted the flow. Both tend to make the value too low, and leaving out four-phonon scattering and defects makes it too high.

### The polymorph's values

At 300 K the mean is 1.7 ± 0.3 W/(m K). That bar is the mean's alone, and covers the mesh and the range of the third-order constants, but those constants weren't tested against DFT for S7. It doesn't cover the harmonic supercell's size, four-phonon scattering, the shift of frequencies with temperature or defects, which may matter more.

At 300 K S7 conducts 1.24, 1.61 and 2.18 W/(m K) along its conventional axes a, b and c. Half of its particle part comes from mean free paths under 14 nm, and grains of 30 nm would bring the mean down to 1.25 W/(m K).

For Na in S7 42% of the rms force isn't harmonic at 600 K, so that element's motion is rough from there. No separate long-range electric term is added to the phonons, so the splitting of longitudinal from transverse optical modes is missing at Γ and rough near it. The values are for a perfect crystal, and assume that the phase survives at each temperature.

The mesh misses the longest sound waves, which its part of the bar doesn't cover. In other structures that left the conductivity too low as a rule, most of all when cold.

By direction the mesh's error is larger. At 300 K, the run with sampled wave vectors gives 1.39 ± 0.02, 2.05 ± 0.06 and 2.42 ± 0.06 W/(m K) along a, b and c of S7, against 1.24, 1.61 and 2.18.

## Powder patterns and thermal motion of polymorph S7

DFT here is VASP in r²SCAN+rVV10.

The phonons here are calculated in the learned interatomic potential that was used for the structure search.

A powder pattern is how a laboratory would recognise the phase. The lines' places follow from the cell by Bragg's law, λ = 2d sin θ, and their strengths from the structure factor F = Σ f·exp(−2π² g·U·g)·exp(2πi g·r), summed over the atoms. Here g is the reciprocal vector of length 1/d, r an atom's place, U its tensor of mean square displacements, and f its scattering strength. For X-rays f starts at the atomic number and falls with sin θ/λ, and for neutrons it's a fixed length, which doesn't grow with the atomic number. Both come from standard tables for neutral, natural atoms. The wavelength is set to λ = 1.5406 Å (copper Kα₁) throughout.

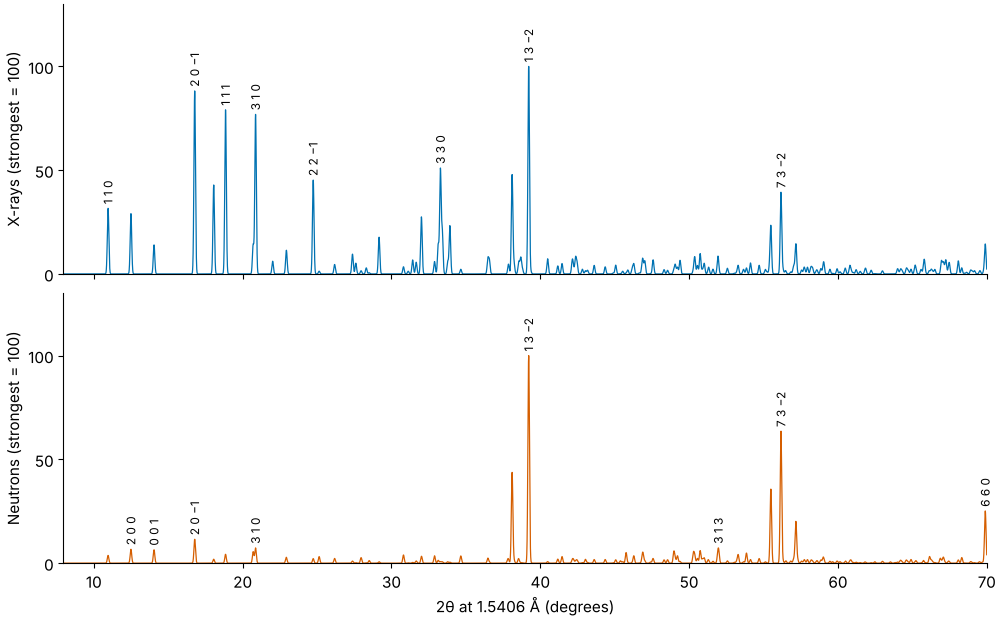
The calculated powder pattern of S7, for X-rays (top) and neutrons (bottom). Lines are given a full width of 0.12°, and some strong peaks are labelled, in the conventional cell of S7, by the reflection that adds the most at their top.

### Polymorph S7

DFT's static cell, in Cm, has a = 14.331, b = 9.749 and c = 6.408 Å, with α = 90.0°, β = 102.0° and γ = 90.0°. The thermal strain comes from the learned potential's phonons in twelve strained cells. To first order it is the elastic compliance times Σ E·γ/V, where E is a mode's energy with its zero-point part, γ its Grüneisen tensor and V the volume. At 300 K that gives 0.98%, 0.71% and 0.50% along a, b and c. The cell then has a = 14.472, b = 9.819 and c = 6.440 Å, with α = 90.0°, β = 102.0° and γ = 90.0°, which is 2.2% larger in volume. The fractional coordinates are left as DFT's.

#### Thermal motion

An atom of mass m has U = Σ E·e·e*/(m·ω²), averaged over the mesh's wave vectors and summed over the branches, where E is a mode's energy with its zero-point part and e the atom's part of its eigenvector. These come from the learned potential's harmonic phonons, on a mesh of 10×8×8. A finite mesh misses a little of the longest waves' motion. At 300 K the distinct sites have the following, in Å², with B = 8π²U for the mean.

| Element and Wyckoff letter | x | y | z | Least U | Middle | Greatest | Mean U | B |
| --- | --- | --- | --- | --- | --- | --- | --- | --- |
| O b | 0.6396 | 0.1465 | 0.5824 | 0.0061 | 0.0074 | 0.0093 | 0.0076 | 0.60 |
| O a | 0.5012 | 0.0000 | 0.2740 | 0.0063 | 0.0073 | 0.0097 | 0.0078 | 0.61 |
| O b | 0.6445 | 0.1499 | 0.1263 | 0.0058 | 0.0075 | 0.0091 | 0.0075 | 0.59 |
| O b | 0.3199 | 0.1425 | 0.9131 | 0.0062 | 0.0078 | 0.0131 | 0.0090 | 0.71 |
| O a | 0.1593 | 0.0000 | 0.6247 | 0.0071 | 0.0090 | 0.0096 | 0.0086 | 0.68 |
| O a | 0.7872 | 0.0000 | 0.4207 | 0.0065 | 0.0080 | 0.0098 | 0.0081 | 0.64 |
| O a | 0.9134 | 0.0000 | 0.8650 | 0.0070 | 0.0214 | 0.0247 | 0.0177 | 1.40 |
| O b | 0.4719 | 0.6417 | 0.2573 | 0.0061 | 0.0105 | 0.0131 | 0.0099 | 0.78 |
| O b | 0.3244 | 0.8600 | 0.4919 | 0.0061 | 0.0079 | 0.0173 | 0.0104 | 0.82 |
| O a | 0.1048 | 0.0000 | 0.0812 | 0.0078 | 0.0120 | 0.0181 | 0.0126 | 1.00 |
| Na b | 0.4803 | 0.1694 | 0.4877 | 0.0091 | 0.0117 | 0.0140 | 0.0116 | 0.91 |
| Na b | 0.6544 | 0.3147 | 0.8697 | 0.0092 | 0.0130 | 0.0162 | 0.0128 | 1.01 |
| Na a | 0.6478 | 0.0000 | 0.8587 | 0.0071 | 0.0086 | 0.0205 | 0.0121 | 0.95 |
| Na b | 0.8068 | 0.1896 | 0.2120 | 0.0097 | 0.0126 | 0.0157 | 0.0127 | 1.00 |
| Na a | 0.3340 | 0.0000 | 0.2055 | 0.0079 | 0.0094 | 0.0152 | 0.0109 | 0.86 |
| Na a | 0.9520 | 0.0000 | 0.5386 | 0.0101 | 0.0152 | 0.0208 | 0.0154 | 1.21 |
| Na b | 0.4799 | 0.8292 | 0.0412 | 0.0096 | 0.0108 | 0.0127 | 0.0110 | 0.87 |
| Na b | 0.8024 | 0.1680 | 0.6848 | 0.0083 | 0.0109 | 0.0124 | 0.0105 | 0.83 |
| Na b | 0.6483 | 0.3279 | 0.3619 | 0.0079 | 0.0097 | 0.0153 | 0.0110 | 0.86 |
| V a | 0.9894 | 0.0000 | 0.1097 | 0.0055 | 0.0063 | 0.0080 | 0.0066 | 0.52 |
| Sb a | 0.6440 | 0.0000 | 0.3525 | 0.0042 | 0.0044 | 0.0052 | 0.0046 | 0.36 |
| Ta a | 0.2921 | 0.0000 | 0.6885 | 0.0047 | 0.0054 | 0.0055 | 0.0052 | 0.41 |

| T (K) | Mean U of O | Mean U of Na | Mean U of V | Mean U of Sb | Mean U of Ta |
| --- | --- | --- | --- | --- | --- |
| 0 | 0.0036 | 0.0039 | 0.0016 | 0.0009 | 0.0009 |
| 100 | 0.0047 | 0.0053 | 0.0027 | 0.0018 | 0.0019 |
| 200 | 0.0070 | 0.0083 | 0.0046 | 0.0032 | 0.0035 |
| 300 | 0.0096 | 0.0118 | 0.0066 | 0.0046 | 0.0052 |
| 400 | 0.0123 | 0.0154 | 0.0086 | 0.0061 | 0.0069 |
| 600 | 0.0180 | 0.0228 | 0.0128 | 0.0091 | 0.0103 |
| 900 | 0.0266 | 0.0339 | 0.0191 | 0.0135 | 0.0155 |

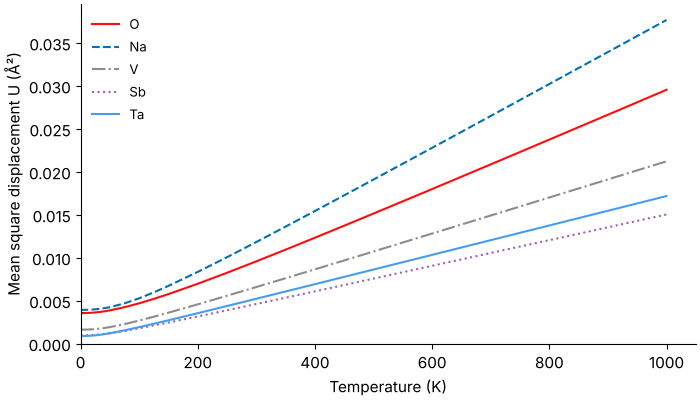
The harmonic mean square displacement along one direction in S7, averaged over directions and over each element's atoms. What remains at 0 K is zero-point motion.

#### The strongest X-ray line, worked through

For 1 3 −2, d = 2.2953 Å, so 2θ = 39.22° and sin θ/λ = 0.2178 per Å. Each element's sum is over its atoms in the calculated cell of 33, and holds their phases and thermal factors.

| Element | f (electrons) | Sum, real part | Imaginary part |
| --- | --- | --- | --- |
| O | 5.32 | 11.477 | −4.006 |
| Na | 8.09 | 12.127 | −6.363 |
| V | 16.45 | 0.123 | −0.970 |
| Sb | 39.91 | 0.912 | −0.368 |
| Ta | 60.40 | 0.845 | −0.499 |

Adding f times each sum gives |F| = 282.3 electrons. The line's strength is |F|² times the number of equivalent reflections, 4, times the Lorentz and polarisation factor (1 + cos²2θ)/(sin²θ·cos θ) = 15.1. Neutrons have the same form without the factor 1 + cos²2θ.

#### Lines

From 2θ = 3.1° to 70°, 170 distinct reflections reach 1% of the strongest for X-rays or for neutrons. These are the 150 strongest. Reflections that overlap are listed apart.

| h k l | d (Å) | 2θ (°) | Equivalents | X-ray F (electrons) | X-ray strength (strongest = 100) | Neutron F (fm) | Neutron strength (strongest = 100) |
| --- | --- | --- | --- | --- | --- | --- | --- |
| 1 1 0 | 8.0685 | 10.96 | 4 | 41.9 | 31.6 | 7.4 | 3.7 |
| 2 0 0 | 7.0793 | 12.49 | 2 | 64.9 | 29.0 | 16.1 | 6.7 |
| 0 0 1 | 6.3008 | 14.04 | 2 | 50.7 | 14.0 | 17.7 | 6.4 |
| 2 0 −1 | 5.2810 | 16.77 | 2 | 134.9 | 69.0 | 23.9 | 8.3 |
| 1 1 −1 | 5.2773 | 16.79 | 4 | 51.0 | 19.7 | 10.7 | 3.3 |
| 0 2 0 | 4.9094 | 18.05 | 2 | 114.7 | 42.9 | 12.3 | 1.9 |
| 1 1 1 | 4.7040 | 18.85 | 4 | 115.1 | 79.1 | 13.6 | 4.3 |
| 2 0 1 | 4.2864 | 20.71 | 2 | 75.3 | 13.9 | 24.0 | 5.5 |
| 3 1 0 | 4.2537 | 20.87 | 4 | 126.1 | 76.8 | 19.7 | 7.3 |
| 2 2 0 | 4.0342 | 22.02 | 4 | 37.7 | 6.1 | 1.0 | 0.0 |
| 3 1 −1 | 3.8770 | 22.92 | 4 | 31.7 | 4.0 | 10.4 | 1.7 |
| 0 2 1 | 3.8726 | 22.95 | 4 | 44.3 | 7.8 | 8.8 | 1.2 |
| 2 2 −1 | 3.5957 | 24.74 | 4 | 115.5 | 45.2 | 12.7 | 2.2 |
| 4 0 0 | 3.5397 | 25.14 | 2 | 28.5 | 1.3 | 21.9 | 3.1 |
| 4 0 −1 | 3.4014 | 26.18 | 2 | 55.1 | 4.6 | 19.3 | 2.3 |
| 3 1 1 | 3.2550 | 27.38 | 4 | 59.1 | 9.5 | 9.4 | 1.0 |
| 2 2 1 | 3.2289 | 27.60 | 4 | 44.0 | 5.2 | 4.6 | 0.2 |
| 1 3 0 | 3.1888 | 27.96 | 4 | 24.3 | 1.5 | 15.7 | 2.7 |
| 0 0 2 | 3.1504 | 28.31 | 2 | 47.9 | 2.9 | 5.2 | 0.1 |
| 1 1 −2 | 3.0595 | 29.16 | 4 | 86.0 | 17.7 | 8.2 | 0.7 |
| 1 3 −1 | 2.9002 | 30.81 | 4 | 40.3 | 3.4 | 21.0 | 3.9 |
| 4 0 1 | 2.8447 | 31.42 | 2 | 81.4 | 6.8 | 8.9 | 0.3 |
| 1 1 2 | 2.8239 | 31.66 | 4 | 53.2 | 5.7 | 11.1 | 1.1 |
| 4 2 −1 | 2.7959 | 31.98 | 4 | 52.6 | 5.4 | 1.4 | 0.0 |
| 3 1 −2 | 2.7933 | 32.02 | 4 | 52.5 | 5.4 | 7.8 | 0.5 |
| 1 3 1 | 2.7932 | 32.02 | 4 | 94.5 | 17.5 | 18.3 | 2.8 |
| 5 1 0 | 2.7208 | 32.89 | 4 | 57.0 | 6.0 | 21.1 | 3.5 |
| 5 1 −1 | 2.7012 | 33.14 | 4 | 87.4 | 13.9 | 13.1 | 1.3 |
| 3 3 0 | 2.6895 | 33.29 | 4 | 166.6 | 49.9 | 9.5 | 0.7 |
| 2 0 2 | 2.6795 | 33.41 | 2 | 149.5 | 19.9 | 13.0 | 0.7 |
| 0 2 2 | 2.6514 | 33.78 | 4 | 57.8 | 5.8 | 9.3 | 0.7 |
| 4 0 −2 | 2.6405 | 33.92 | 2 | 160.3 | 22.2 | 8.4 | 0.3 |
| 3 3 −1 | 2.5862 | 34.66 | 4 | 37.1 | 2.3 | 22.0 | 3.5 |
| 4 2 1 | 2.4614 | 36.48 | 4 | 69.8 | 7.2 | 19.0 | 2.4 |
| 0 4 0 | 2.4547 | 36.58 | 2 | 92.7 | 6.3 | 11.7 | 0.4 |
| 3 3 1 | 2.3745 | 37.86 | 4 | 58.8 | 4.7 | 14.0 | 1.2 |
| 6 0 0 | 2.3598 | 38.10 | 2 | 267.0 | 47.7 | 120.2 | 43.7 |
| 2 2 2 | 2.3520 | 38.24 | 4 | 59.9 | 4.8 | 14.3 | 1.2 |
| 5 1 1 | 2.3345 | 38.53 | 4 | 46.3 | 2.8 | 18.0 | 1.9 |
| 3 1 2 | 2.3320 | 38.58 | 4 | 53.4 | 3.7 | 8.3 | 0.4 |
| 4 2 −2 | 2.3255 | 38.69 | 4 | 76.7 | 7.6 | 5.7 | 0.2 |
| 2 4 0 | 2.3192 | 38.80 | 4 | 42.3 | 2.3 | 5.5 | 0.2 |
| 1 3 −2 | 2.2953 | 39.22 | 4 | 282.3 | 100.0 | 131.9 | 100.0 |
| 2 4 −1 | 2.2260 | 40.49 | 4 | 79.1 | 7.3 | 11.6 | 0.7 |
| 1 3 2 | 2.1906 | 41.17 | 4 | 58.6 | 3.9 | 19.2 | 1.9 |
| 3 3 −2 | 2.1762 | 41.46 | 4 | 67.2 | 5.0 | 24.7 | 3.2 |
| 4 0 2 | 2.1432 | 42.13 | 2 | 71.1 | 2.7 | 14.4 | 0.5 |
| 5 3 0 | 2.1415 | 42.16 | 4 | 60.4 | 3.9 | 15.4 | 1.2 |
| 2 0 −3 | 2.1379 | 42.24 | 2 | 53.4 | 1.5 | 21.7 | 1.2 |
| 5 3 −1 | 2.1318 | 42.36 | 4 | 81.5 | 7.0 | 11.1 | 0.6 |
| 6 2 0 | 2.1268 | 42.47 | 4 | 68.6 | 5.0 | 16.2 | 1.3 |
| 6 0 −2 | 2.1100 | 42.82 | 2 | 66.5 | 2.3 | 10.2 | 0.3 |
| 0 0 3 | 2.1003 | 43.03 | 2 | 54.9 | 1.5 | 27.4 | 1.8 |
| 1 1 −3 | 2.0937 | 43.17 | 4 | 41.8 | 1.8 | 8.2 | 0.3 |
| 6 0 1 | 2.0733 | 43.62 | 2 | 91.3 | 4.1 | 27.0 | 1.7 |
| 3 1 −3 | 2.0405 | 44.36 | 4 | 59.8 | 3.4 | 19.4 | 1.7 |
| 7 1 −1 | 2.0101 | 45.07 | 4 | 67.9 | 4.2 | 19.0 | 1.6 |
| 7 1 0 | 1.9811 | 45.76 | 4 | 20.3 | 0.4 | 34.1 | 5.1 |
| 1 1 3 | 1.9765 | 45.88 | 4 | 46.3 | 1.9 | 6.0 | 0.2 |
| 4 2 2 | 1.9642 | 46.18 | 4 | 55.4 | 2.7 | 8.0 | 0.3 |
| 2 2 −3 | 1.9601 | 46.28 | 4 | 73.2 | 4.6 | 28.6 | 3.5 |
| 6 2 −2 | 1.9385 | 46.83 | 4 | 49.4 | 2.1 | 14.6 | 0.9 |
| 5 3 1 | 1.9372 | 46.86 | 4 | 39.9 | 1.3 | 12.0 | 0.6 |
| 0 4 2 | 1.9363 | 46.88 | 4 | 64.4 | 3.5 | 21.8 | 2.0 |
| 3 3 2 | 1.9358 | 46.90 | 4 | 43.8 | 1.6 | 23.7 | 2.3 |
| 0 2 3 | 1.9310 | 47.02 | 4 | 78.9 | 5.2 | 10.6 | 0.5 |
| 6 2 1 | 1.9100 | 47.57 | 4 | 79.6 | 5.2 | 22.1 | 2.0 |
| 2 0 3 | 1.9086 | 47.61 | 2 | 69.9 | 2.0 | 12.3 | 0.3 |
| 5 1 2 | 1.8822 | 48.32 | 4 | 51.4 | 2.1 | 19.9 | 1.6 |
| 1 5 −1 | 1.8737 | 48.55 | 4 | 47.3 | 1.7 | 20.4 | 1.6 |
| 4 4 1 | 1.8584 | 48.97 | 4 | 50.0 | 1.9 | 37.5 | 5.5 |
| 7 1 −2 | 1.8552 | 49.07 | 4 | 75.1 | 4.3 | 22.0 | 1.9 |
| 5 1 −3 | 1.8501 | 49.21 | 4 | 55.9 | 2.4 | 21.2 | 1.7 |
| 4 2 −3 | 1.8497 | 49.22 | 4 | 34.5 | 0.9 | 21.7 | 1.8 |
| 1 5 1 | 1.8439 | 49.39 | 4 | 93.7 | 6.6 | 14.7 | 0.8 |
| 3 5 0 | 1.8131 | 50.28 | 4 | 47.0 | 1.6 | 35.6 | 4.7 |
| 2 4 2 | 1.8100 | 50.37 | 4 | 106.0 | 8.0 | 30.8 | 3.5 |
| 8 0 −1 | 1.8039 | 50.56 | 2 | 107.2 | 4.1 | 35.1 | 2.3 |
| 4 4 −2 | 1.7978 | 50.74 | 4 | 118.1 | 9.8 | 40.5 | 6.0 |
| 1 3 −3 | 1.7928 | 50.89 | 4 | 52.7 | 1.9 | 23.0 | 1.9 |
| 7 1 1 | 1.7889 | 51.01 | 4 | 85.3 | 5.1 | 26.2 | 2.5 |
| 3 5 −1 | 1.7804 | 51.27 | 4 | 35.6 | 0.9 | 19.2 | 1.3 |
| 2 2 3 | 1.7789 | 51.32 | 4 | 62.0 | 2.6 | 12.0 | 0.5 |
| 8 0 0 | 1.7698 | 51.60 | 2 | 82.4 | 2.3 | 22.4 | 0.9 |
| 6 0 −3 | 1.7603 | 51.90 | 2 | 66.7 | 1.5 | 24.3 | 1.0 |
| 3 3 −3 | 1.7591 | 51.94 | 4 | 101.8 | 6.9 | 31.5 | 3.5 |
| 3 1 3 | 1.7575 | 51.99 | 4 | 37.7 | 0.9 | 34.7 | 4.3 |
| 7 3 −1 | 1.7395 | 52.57 | 4 | 64.9 | 2.7 | 17.7 | 1.1 |
| 1 3 3 | 1.7176 | 53.29 | 4 | 80.5 | 4.1 | 34.6 | 4.1 |
| 3 5 1 | 1.7067 | 53.66 | 4 | 53.5 | 1.8 | 13.9 | 0.6 |
| 6 4 0 | 1.7012 | 53.85 | 4 | 63.7 | 2.5 | 34.7 | 4.0 |
| 8 2 −1 | 1.6932 | 54.12 | 4 | 93.4 | 5.3 | 22.9 | 1.7 |
| 1 5 −2 | 1.6765 | 54.70 | 4 | 83.9 | 4.2 | 26.1 | 2.2 |
| 8 2 0 | 1.6649 | 55.12 | 4 | 60.7 | 2.1 | 14.0 | 0.6 |
| 6 2 −3 | 1.6570 | 55.40 | 4 | 74.0 | 3.2 | 1.8 | 0.0 |
| 5 3 2 | 1.6547 | 55.49 | 4 | 199.0 | 22.7 | 106.0 | 35.7 |
| 0 6 0 | 1.6365 | 56.16 | 2 | 230.0 | 14.7 | 120.6 | 22.7 |
| 7 3 −2 | 1.6362 | 56.17 | 4 | 209.3 | 24.4 | 114.9 | 41.1 |
| 5 3 −3 | 1.6327 | 56.30 | 4 | 60.6 | 2.0 | 17.7 | 1.0 |
| 4 4 2 | 1.6144 | 57.00 | 4 | 57.8 | 1.8 | 14.6 | 0.6 |
| 2 4 −3 | 1.6122 | 57.08 | 4 | 60.4 | 2.0 | 22.3 | 1.5 |
| 2 0 −4 | 1.6099 | 57.17 | 2 | 201.7 | 10.9 | 113.5 | 19.5 |
| 5 5 −1 | 1.6096 | 57.19 | 4 | 78.6 | 3.3 | 5.4 | 0.1 |
| 8 2 −2 | 1.6070 | 57.28 | 4 | 12.9 | 0.1 | 24.1 | 1.8 |
| 6 4 −2 | 1.6001 | 57.56 | 4 | 59.4 | 1.9 | 18.0 | 1.0 |
| 0 4 3 | 1.5958 | 57.72 | 4 | 72.6 | 2.8 | 21.4 | 1.4 |
| 7 3 1 | 1.5902 | 57.95 | 4 | 79.0 | 3.2 | 24.0 | 1.7 |
| 6 4 1 | 1.5839 | 58.20 | 4 | 64.0 | 2.1 | 16.2 | 0.8 |
| 1 1 −4 | 1.5815 | 58.30 | 4 | 70.9 | 2.6 | 17.3 | 0.9 |
| 3 3 3 | 1.5680 | 58.85 | 4 | 71.4 | 2.6 | 22.7 | 1.5 |
| 4 0 −4 | 1.5645 | 58.99 | 2 | 86.1 | 1.8 | 37.3 | 2.0 |
| 2 6 −1 | 1.5631 | 59.05 | 4 | 97.9 | 4.8 | 22.2 | 1.4 |
| 9 1 0 | 1.5534 | 59.46 | 4 | 68.2 | 2.3 | 17.9 | 0.9 |
| 7 1 2 | 1.5420 | 59.94 | 4 | 72.2 | 2.5 | 19.1 | 1.0 |
| 2 2 −4 | 1.5298 | 60.47 | 4 | 62.9 | 1.9 | 6.3 | 0.1 |
| 5 1 3 | 1.5225 | 60.79 | 4 | 70.3 | 2.3 | 11.6 | 0.4 |
| 9 1 −2 | 1.5221 | 60.80 | 4 | 57.6 | 1.5 | 12.9 | 0.5 |
| 1 1 4 | 1.5128 | 61.22 | 4 | 66.9 | 2.1 | 12.8 | 0.4 |
| 5 1 −4 | 1.4986 | 61.86 | 4 | 70.6 | 2.2 | 9.4 | 0.2 |
| 4 2 −4 | 1.4906 | 62.23 | 4 | 63.5 | 1.8 | 9.1 | 0.2 |
| 8 4 −1 | 1.4536 | 64.00 | 4 | 73.7 | 2.3 | 13.7 | 0.5 |
| 8 2 −3 | 1.4494 | 64.21 | 4 | 70.6 | 2.1 | 17.3 | 0.8 |
| 9 1 1 | 1.4413 | 64.61 | 4 | 73.8 | 2.2 | 18.4 | 0.9 |
| 1 3 −4 | 1.4392 | 64.72 | 4 | 62.5 | 1.6 | 14.1 | 0.5 |
| 8 4 0 | 1.4356 | 64.90 | 4 | 69.4 | 1.9 | 25.0 | 1.6 |
| 6 4 −3 | 1.4305 | 65.16 | 4 | 67.9 | 1.8 | 7.8 | 0.2 |
| 3 5 −3 | 1.4298 | 65.19 | 4 | 75.6 | 2.3 | 12.2 | 0.4 |
| 8 0 2 | 1.4224 | 65.58 | 2 | 104.6 | 2.2 | 8.6 | 0.1 |
| 7 5 −1 | 1.4193 | 65.74 | 4 | 67.4 | 1.8 | 22.2 | 1.2 |
| 4 6 1 | 1.4185 | 65.78 | 4 | 70.8 | 2.0 | 4.4 | 0.0 |
| 9 3 0 | 1.4179 | 65.81 | 4 | 106.6 | 4.5 | 6.5 | 0.1 |
| 6 4 2 | 1.4114 | 66.16 | 4 | 35.2 | 0.5 | 33.2 | 2.7 |
| 7 3 2 | 1.4092 | 66.27 | 4 | 73.8 | 2.1 | 15.1 | 0.6 |
| 10 0 −2 | 1.4048 | 66.51 | 2 | 106.1 | 2.2 | 15.2 | 0.3 |
| 8 4 −2 | 1.3980 | 66.87 | 4 | 11.3 | 0.0 | 30.4 | 2.2 |
| 2 6 2 | 1.3966 | 66.95 | 4 | 121.7 | 5.6 | 0.9 | 0.0 |
| 5 3 3 | 1.3943 | 67.07 | 4 | 81.2 | 2.5 | 24.5 | 1.4 |
| 9 3 −2 | 1.3940 | 67.09 | 4 | 74.1 | 2.1 | 23.4 | 1.3 |
| 9 1 −3 | 1.3924 | 67.18 | 4 | 73.4 | 2.0 | 13.7 | 0.4 |
| 4 6 −2 | 1.3910 | 67.25 | 4 | 127.9 | 6.1 | 5.3 | 0.1 |
| 10 2 −1 | 1.3880 | 67.42 | 4 | 70.2 | 1.8 | 17.7 | 0.7 |
| 1 3 4 | 1.3868 | 67.48 | 4 | 110.9 | 4.6 | 13.8 | 0.5 |
| 7 1 −4 | 1.3764 | 68.06 | 4 | 62.3 | 1.4 | 8.6 | 0.2 |
| 5 3 −4 | 1.3759 | 68.09 | 4 | 107.9 | 4.3 | 8.1 | 0.2 |
| 6 2 3 | 1.3719 | 68.32 | 4 | 72.0 | 1.9 | 32.8 | 2.5 |
| 7 5 −2 | 1.3615 | 68.91 | 4 | 70.0 | 1.7 | 16.9 | 0.7 |
| 1 7 1 | 1.3570 | 69.17 | 4 | 66.3 | 1.6 | 9.7 | 0.2 |
| 2 4 −4 | 1.3462 | 69.81 | 4 | 63.3 | 1.4 | 9.9 | 0.2 |
| 6 6 0 | 1.3447 | 69.89 | 4 | 167.7 | 9.7 | 92.4 | 19.4 |
| 3 7 0 | 1.3446 | 69.91 | 4 | 113.9 | 4.5 | 50.9 | 5.9 |

### Limits

As a test, six supercells were drawn from the harmonic phonons' own distribution of displacements, with zero-point motion. This is the rms force that the harmonic constants miss in them, as a share of the whole, at the first of 100, 300 and 600 K where it passes 40%. A large share need not shift an element's mean frequency much.

| T (K) | All atoms of S7 | O | Na | V | Sb | Ta |
| --- | --- | --- | --- | --- | --- | --- |
| 600 | 33% | 35% | 42% | 23% | 28% | 22% |

Texture, absorption, anomalous scattering and diffuse scattering are left out. For Na in S7 42% of the rms force isn't harmonic at 600 K, so that element's motion is rough from there. No separate long-range electric term is added to the phonons, so the splitting of longitudinal from transverse optical modes is missing at Γ and rough near it.
